# Simulated properties of AlAsXeO5, polymorph S17

The nominal charges in AlAsXeO5 are Al +3, As +5, Xe +2 and O -2. A structure search gave the polymorphs and their orderings their names. “The learned potential” is the interatomic potential of that search. Our DFT code, like VASP, is a plane-wave DFT code. r²SCAN+EpsX is a hybrid whose share of exact exchange is set by the crystal's calculated ε∞. These logs supplement a report on the compound, whose other calculations supply the inputs that aren't derived here.

S17, an ordered state, as relaxed in r²SCAN+rVV10 with no U, in fractional coordinates:
P1; a 5.536, b 9.589, c 25.670, α 100.6, β 96.2, γ 90.0
Al 0.999 0.998 0.514
Al 0.740 0.407 0.994
Al 0.307 0.308 0.128
Al 0.432 0.098 0.379
Al 0.499 0.499 0.514
Al 0.240 0.908 0.993
Al 0.807 0.808 0.128
Al 0.932 0.598 0.380
As 0.499 0.164 0.515
As 0.239 0.241 0.992
As 0.808 0.475 0.129
As 0.931 0.931 0.379
As 0.999 0.665 0.516
As 0.740 0.742 0.993
As 0.308 0.975 0.129
As 0.431 0.431 0.379
Xe 0.578 0.437 0.672
Xe 0.118 0.746 0.754
Xe 0.118 0.196 0.753
Xe 0.673 0.014 0.861
Xe 0.564 0.904 0.646
Xe 0.659 0.514 0.835
Xe 0.870 0.203 0.254
Xe 0.370 0.703 0.254
O 0.467 0.129 0.448
O 0.762 0.096 0.037
O 0.273 0.274 0.059
O 0.472 0.311 0.969
O 0.983 0.311 0.969
O 0.228 0.067 0.969
O 0.266 0.095 0.539
O 0.756 0.095 0.539
O 0.510 0.339 0.537
O 0.977 0.310 0.470
O 0.775 0.440 0.063
O 0.453 0.786 0.422
O 0.964 0.964 0.445
O 0.164 0.001 0.355
O 0.676 0.001 0.355
O 0.920 0.757 0.356
O 0.575 0.405 0.152
O 0.064 0.405 0.152
O 0.819 0.649 0.152
O 0.286 0.620 0.086
O 0.966 0.632 0.449
O 0.262 0.597 0.037
O 0.774 0.777 0.059
O 0.972 0.811 0.969
O 0.483 0.811 0.969
O 0.729 0.567 0.971
O 0.767 0.595 0.539
O 0.255 0.595 0.539
O 0.011 0.840 0.538
O 0.477 0.809 0.471
O 0.274 0.941 0.062
O 0.953 0.286 0.422
O 0.465 0.466 0.445
O 0.664 0.501 0.355
O 0.175 0.501 0.355
O 0.420 0.257 0.356
O 0.075 0.905 0.152
O 0.563 0.905 0.152
O 0.319 0.149 0.152
O 0.786 0.120 0.085
Al has 4 O at 1.73–1.74 Å; As has 4 O at 1.66–1.67 Å; O–O contacts of 1.21 Å.
By those neighbours, no two Al share an anion; no two As share an anion; no two Xe share an anion. All the bonds between cations and anions together form isolated groups and sheets.

A calculation below may use another cell or other axes, or relax the structure again.

## Magnetism of AlAsXeO5, polymorph S17

These runs are our DFT code's, and start from VASP's structure. Unless another functional is named they are based on r²SCAN, with a Hubbard U where the polymorph has one.

These runs look for the magnetic ground state. They fix a Hubbard U, try several fillings of the open shells, and go on to compare spin orders where there are any to compare.

Starting structure, polymorph S17, as r²SCAN+rVV10 relaxed it
atoms  volume (Å³ an atom)
64     20.800

The state that goes on, after relaxation of the cell and atoms in r²SCAN+D4, polymorph S17
state    atoms  volume (Å³ an atom)  space group  E (eV)         gap (eV)  moments (μB)
start 1  64     21.176               C2/m         -109296.31273  2.329     O |m| 0.00 to 0.57

The primitive cell to which the supercells and wavevectors below refer, and its spins, polymorph S17
a =   5.5365  -0.0000  -0.0025  (Å; length 5.537)
b =  -0.0000   9.5979   0.1363  (Å; length 9.599)
c =  -2.7585  -4.3714  25.4431  (Å; length 25.963)
element  fractional position   moment (μB)
O        0.7616 0.1129 0.0374  +0.57
O        0.9778 0.2964 0.4696  +0.57
O        0.4543 0.7767 0.4227  +0.57
O        0.2854 0.6328 0.0851  +0.57

Collinear spin orders in r²SCAN, polymorph S17, with each oxygen molecule as one spin at its centre: the lowest 14 of 18, each against parallel spins in its own supercell (rows of the matrix on the primitive cell)
supercell    spins     above parallel (meV a primitive cell)  gap (eV)
101/010/002  ududdudu  -0.440                                 2.35
101/011/002  ududdudu  -0.440                                 2.34
101/010/002  uuuddddu  -0.440                                 2.35
101/010/002  uduududd  -0.440                                 2.35
101/010/002  uuuudddd  -0.439                                 2.35
101/011/002  uuuudddd  -0.439                                 2.34
100/010/001  udud      -0.429                                 2.34
100/010/001  uudd      -0.428                                 2.34
100/011/002  udduduud  -0.216                                 2.34
100/011/002  uuuudddd  -0.215                                 2.34
100/011/002  uududdud  -0.215                                 2.34
100/011/002  uduududd  -0.215                                 2.34
100/011/002  ududdudu  -0.215                                 2.34
100/010/001  uuud      -0.215                                 2.33

The order that is called the lowest from here on, polymorph S17
udud in 100/010/001
It lies 0.011 meV a primitive cell above ududdudu in 101/010/002, and is taken because a near-tie goes to the earlier supercell in a fixed list, and to parallel spins.

Heisenberg fit, E = −Σ J s·s′ over pairs of unit spins within 13.61 Å, polymorph S17: 18 orders, rms energy 0.329 meV, rms miss of an order that is left out 0.004 meV
pair  distance (Å)  pairs a cell  J (meV)  error (meV)
O–O   5.54–5.54     12            -0.028   0.000
O–O   9.59–9.60     12            0.000    0.000
O–O   9.81–9.82     2             -0.000   0.000
O–O   11.07–11.08   12            -0.000   0.000
O–O   11.25–11.27   6             0.000    0.000
O–O   11.27–11.27   4             0.000    0.000
O–O   11.29–11.29   2             0.000    0.000

Our DFT code, HSE06, polymorph S17, the lowest order, run in supercell 100/010/001
Crystal: 64 atoms, lattice volume = 1355.239 Å³
Magnetization: 0.0000 μB (224.0000 up, 224.0000 down)
Absolute magnetization: 8.3098 μB (∫|ρ↑−ρ↓|, with the PAW one-centre terms)
E sigma→0 (E₀):  -109072.686287 eV

Our DFT code, HSE06, polymorph S17, a rival (uudd in 100/010/001), run in supercell 100/010/001
Crystal: 64 atoms, lattice volume = 1355.239 Å³
Magnetization: 0.0000 μB (224.0000 up, 224.0000 down)
Absolute magnetization: 8.3098 μB (∫|ρ↑−ρ↓|, with the PAW one-centre terms)
E sigma→0 (E₀):  -109072.686287 eV

That rival above the lowest order, polymorph S17. It is the closest among the orders that fit one supercell with the lowest, kept their moments before the hybrid and differ from it in the fitted pairs' alignments. The hybrid's difference is rounded to a hundredth of a meV
functional  meV a primitive cell
r²SCAN      0.001
HSE06       0.000
other orders that lie below that rival in r²SCAN and weren't run in HSE06: 6, the nearest within 0.010 meV of the lowest

Classical Monte Carlo on the fitted couplings, without anisotropy, polymorph S17. The order parameter m is the root of the spins' share in their strongest wavevector, and the other columns are the largest cell's. χ is from the net moment's mean square with nothing subtracted, so in a cell with a net moment it grows with the cell
T (K)   m, 480 spins  m, 896 spins  m, 3840 spins  C (k_B a spin)  χ (μB/T a spin)  net moment / saturation  wavevector
0.0215  0.760         0.730         0.616          0.90            0.263            0.002                    0.35 0 0.5
0.0285  0.707         0.738         0.537          1.20            0.294            0.003                    0.35 0 0.25
0.0379  0.761         0.689         0.597          1.00            0.283            0.003                    0.35 0 0
0.0502  0.693         0.721         0.491          1.06            0.296            0.003                    0.35 0 0
0.0667  0.667         0.682         0.479          0.89            0.287            0.004                    0.35 0 0.75
0.0885  0.621         0.579         0.443          1.50            0.291            0.004                    0.35 0 0.5
0.117   0.479         0.465         0.296          2.45            0.321            0.005                    0.35 0 0.25
0.156   0.313         0.249         0.136          0.98            0.3              0.006                    0.35 0 0.75
0.207   0.241         0.184         0.099          0.74            0.254            0.006                    0.35 0 0.5
0.275   0.207         0.160         0.084          0.44            0.253            0.007                    0.35 0 0

Peaks in that Monte Carlo, polymorph S17
spins  peak of m's variance (K)  maximum of smoothed C (K)  its height (k_B a spin)
480    0.01                      0.109                      1.94
896    0.03                      0.117                      1.89
3840   0.07                      0.117                      2.14
peak of m's variance for 8 sets of couplings drawn from the fit's errors, each cooled through half as many temperatures, 480 spins (K): 0.03, 0.07, 0.02, 0.04, 0.03, 0.02, 0.02, 0.02
their standard deviation (K): 0.02
m at the lowest temperature (0.0131 K), from the smallest cell to the largest: 0.815, 0.724, 0.682
the largest cell's strongest wavevector at the 24 temperatures below the peak: 0.35 0 0 at 7; 0.35 0 0.75 at 6; 0.35 0 0.5 at 6; 0.35 0 0.25 at 5
its highest m there: 0.682, too low to establish an order with one wavevector

The lowest order after its own relaxation in r²SCAN+D4, polymorph S17
state         atoms  volume (Å³ an atom)  space group  E (eV)         gap (eV)  moments (μB)
lowest order  64     21.176               C2/m         -109296.31316  2.355     O |m| 0.00 to 0.57



Our DFT code, the lowest of the runs with spin–orbit coupling, polymorph S17. Fully relativistic potentials give this energy a zero of its own
Magnetization: |M| = 0.0000 μB,  M = (+0.0000, +0.0000, -0.0000) μB
E sigma→0 (E₀):  -109273.616878 eV

Our DFT code, high-frequency dielectric tensor by linear response in HSE06, polymorph S17, and the hybrid's share of exact exchange
  2.162    0.000    0.000
  0.000    2.190   -0.001
  0.000   -0.001    2.136
3 / trace = 3 / 6.488 = 0.462
Our DFT code warned that the k-mesh looks too coarse for this response.

On the structure relaxed in r2SCAN+EpsX+D4, polymorph S17 (64 atoms, C2/m, 20.488 Å³ an atom). The gaps are between the points of a coarse k-mesh, and so are upper limits
method and order                E (eV)         gap (eV)  net moment (μB)  moments (μB)
r2SCAN+EpsX+D4, lowest order    -109262.09974  7.273     0.0              O |m| 0.00 to 0.57
r2SCAN+EpsX+D4, parallel spins  -109262.09964  7.254     8.0              O |m| 0.00 to 0.57
HSE06+D4, lowest order          -109081.17999  3.962     0.0              O |m| 0.00 to 0.54

The lowest order's own cell after that relaxation, and its moments over 0.3 μB, polymorph S17
a =   5.4962   0.0000  -0.0025  (Å; length 5.496)
b =   0.0001   9.5139   0.1341  (Å; length 9.515)
c =  -2.7386  -4.3329  25.0158  (Å; length 25.536)
element  fractional position   moment (μB)
O        0.7618 0.1143 0.0379  +0.57
O        0.9777 0.2947 0.4691  -0.57
O        0.4544 0.7753 0.4228  +0.57
O        0.2854 0.6336 0.0849  -0.57
O        0.2622 0.6143 0.0382  -0.57
O        0.4776 0.7950 0.4695  +0.57
O        0.9543 0.2756 0.4225  -0.57
O        0.7851 0.1336 0.0846  +0.57

### Limits

An order is the lowest only among the collinear ones that were tried, and on the one state of the open shells that they started from. Any temperature is for classical spins with fitted couplings. For an open f shell that isn't half filled, those leave out the shell's large anisotropy, and the temperature is no prediction.

## Charges and bonding of AlAsXeO5 in polymorph S17

It is one ordered structure, in space group P1.

Bader's analysis divides space at the surfaces across which the electron density has no gradient, so that each nucleus has a basin. The basins were found in the density of all electrons, rebuilt from the projector-augmented waves, with the weights of Yu and Trinkle in critic2. The smooth valence density was then added up in them, since a grid can't resolve the cusps at the nuclei.

The cell has 64 atoms, and these vectors in Å, which fix the axes x, y and z and all fractional coordinates: a₁ = (5.5356, -0.0003, -0.0013); a₂ = (-0.0006, 9.5889, -0.0014); a₃ = (-2.7521, -4.7269, 25.0801). The density is that of r²SCAN+rVV10 in VASP at 600 eV, on a 3×2×1 mesh of k-points, and is tabulated on a grid of 96×160×432 points. No Hubbard U is added. The spins are in the lowest collinear order that was found for a cell of 64 atoms, with opposed sublattices.

```
       N       E                     dE             d eps       ncg     rms          rms(c)
DAV:   1     0.119923359206E+05    0.11992E+05   -0.13040E+05  7984   0.465E+03
DAV:   2     0.300064995557E+04   -0.89917E+04   -0.84336E+04  4760   0.138E+03
DAV:   3    -0.271677985249E+03   -0.32723E+04   -0.30309E+04  6760   0.473E+02
DAV:   4    -0.830933444727E+03   -0.55926E+03   -0.55113E+03  6760   0.215E+02
DAV:   5    -0.856497258965E+03   -0.25564E+02   -0.25163E+02  6424   0.547E+01
DAV:   6    -0.857584006581E+03   -0.10867E+01   -0.10805E+01  6976   0.100E+01    0.502E+01
DAV:   7    -0.703244554432E+03    0.15434E+03   -0.30458E+01  7760   0.316E+01    0.344E+01
DAV:   8    -0.689134477141E+03    0.14110E+02   -0.13332E+02  7928   0.478E+01    0.172E+01
DAV:   9    -0.689040143851E+03    0.94333E-01   -0.10754E+01  7048   0.133E+01    0.121E+01
DAV:  10    -0.689128732096E+03   -0.88588E-01   -0.14257E+00  7432   0.670E+00    0.684E+00
DAV:  11    -0.689390580407E+03   -0.26185E+00   -0.97126E-01  5976   0.400E+00    0.124E+00
DAV:  12    -0.689408636773E+03   -0.18056E-01   -0.12129E-01  6400   0.136E+00    0.708E-01
DAV:  13    -0.689410642363E+03   -0.20056E-02   -0.27233E-02  7304   0.663E-01    0.323E-01
DAV:  14    -0.689411947103E+03   -0.13047E-02   -0.73454E-03  6744   0.301E-01    0.192E-01
DAV:  15    -0.689412803908E+03   -0.85681E-03   -0.26455E-03  6488   0.215E-01    0.845E-02
DAV:  16    -0.689412755541E+03    0.48367E-04   -0.55346E-04  6936   0.105E-01    0.554E-02
DAV:  17    -0.689412581641E+03    0.17390E-03   -0.35203E-04  5840   0.769E-02    0.251E-02
DAV:  18    -0.689412489073E+03    0.92568E-04   -0.11785E-04  4784   0.378E-02    0.201E-02
DAV:  19    -0.689412295449E+03    0.19362E-03   -0.12372E-04  5176   0.496E-02    0.139E-02
DAV:  20    -0.689412181435E+03    0.11401E-03   -0.17059E-04  5024   0.508E-02    0.138E-02
DAV:  21    -0.689412170445E+03    0.10990E-04   -0.10565E-04  4376   0.291E-02
   1 F= -.68941217E+03 E0= -.68941217E+03  d E =-.513260E-35  mag=    -0.0000
```

This is critic2's table, with the atoms in order of atomic number. Volumes are in bohr³, each of 0.14818 Å³. The last column has the valence electrons in each basin, and the columns cp, ncp and mult, which label the sites, aren't used. Nor are Pop and Lap, the sums of the whole density and its Laplacian, which the cusps spoil.

```
* Integrated atomic properties
# Integrable properties 1 to 4
# Id   cp   ncp   Name  Z   mult     Volume            Pop             Lap          electrons
  1    1    1      O    8   --   1.07630830E+02  9.40854301E+00  6.92588916E-02  7.40986204E+00
  2    2    2      O    8   --   9.65105760E+01  8.02445885E+00  2.32765455E-01  6.02236873E+00
  3    3    3      O    8   --   1.07732421E+02  9.41960787E+00  1.76231654E-02  7.40936027E+00
  4    4    4      O    8   --   1.44626620E+02  9.35331266E+00  8.17219553E-02  7.36340901E+00
  5    5    5      O    8   --   1.44054364E+02  9.34562600E+00 -2.11663932E-02  7.36294381E+00
  6    6    6      O    8   --   1.31155016E+02  9.37209273E+00 -4.09969447E-01  7.36557024E+00
  7    7    7      O    8   --   1.44357136E+02  9.34690206E+00 -2.19091946E-01  7.36368461E+00
  8    8    8      O    8   --   1.44887318E+02  9.34887888E+00 -3.37184944E-01  7.36330644E+00
  9    9    9      O    8   --   1.28550533E+02  9.45382252E+00 -6.01977974E-01  7.37002673E+00
  10   10   10     O    8   --   9.92487541E+01  8.00415258E+00  1.40151653E-01  6.02063168E+00
  11   11   11     O    8   --   1.07725865E+02  9.40516250E+00 -2.87252971E-01  7.40983204E+00
  12   12   12     O    8   --   9.54512999E+01  7.99007796E+00  1.19333051E-02  6.02047153E+00
  13   13   13     O    8   --   1.07674657E+02  9.39364420E+00  1.02232153E-01  7.40890254E+00
  14   14   14     O    8   --   1.27816981E+02  9.36196391E+00  3.27794935E-03  7.36632249E+00
  15   15   15     O    8   --   1.27790536E+02  9.37219531E+00  9.90757710E-03  7.36587583E+00
  16   16   16     O    8   --   1.27719843E+02  9.36600111E+00 -1.19180334E-01  7.36640445E+00
  17   17   17     O    8   --   1.27862612E+02  9.41066387E+00  9.36128504E-03  7.36587896E+00
  18   18   18     O    8   --   1.27800995E+02  9.41247447E+00 -9.89622518E-02  7.36575782E+00
  19   19   19     O    8   --   1.27894119E+02  9.35975315E+00 -3.29230959E-01  7.36734026E+00
  20   20   20     O    8   --   9.56788140E+01  8.01594643E+00  6.77056862E-02  6.02230420E+00
  21   21   21     O    8   --   1.07727188E+02  9.45225775E+00  3.34968999E-02  7.40921784E+00
  22   22   22     O    8   --   9.92898034E+01  8.01639313E+00  3.45418171E-02  6.02004132E+00
  23   23   23     O    8   --   1.07651917E+02  9.39113582E+00 -9.75523410E-01  7.41032513E+00
  24   24   24     O    8   --   1.43098594E+02  9.34428173E+00  7.27590115E-02  7.36291543E+00
  25   25   25     O    8   --   1.43227015E+02  9.34887159E+00  2.98120456E-01  7.36382197E+00
  26   26   26     O    8   --   1.29216163E+02  9.37349265E+00  2.22912821E-01  7.37010973E+00
  27   27   27     O    8   --   1.42253251E+02  9.36053239E+00  4.61552063E-02  7.36343424E+00
  28   28   28     O    8   --   1.41438179E+02  9.35225680E+00  1.19518511E-02  7.36355648E+00
  29   29   29     O    8   --   1.30760583E+02  9.35972209E+00 -8.70515050E-02  7.36558341E+00
  30   30   30     O    8   --   9.64629928E+01  7.99935069E+00  9.86828633E-02  6.02214973E+00
  31   31   31     O    8   --   1.07662683E+02  9.41270095E+00 -2.40210042E-02  7.40859356E+00
  32   32   32     O    8   --   9.57215388E+01  7.99266972E+00 -2.07573613E-02  6.02170212E+00
  33   33   33     O    8   --   1.07710367E+02  9.38953075E+00  2.38493623E-01  7.40970485E+00
  34   34   34     O    8   --   1.27878975E+02  9.36322305E+00  1.06148316E-02  7.36614343E+00
  35   35   35     O    8   --   1.27734922E+02  9.36592510E+00  5.12737259E-02  7.36630844E+00
  36   36   36     O    8   --   1.27934311E+02  9.36969453E+00 -1.33998210E-01  7.36712235E+00
  37   37   37     O    8   --   1.27895832E+02  9.40590771E+00 -2.29229772E-03  7.36553860E+00
  38   38   38     O    8   --   1.27760073E+02  9.40588429E+00 -1.62741582E-01  7.36623403E+00
  39   39   39     O    8   --   1.27732068E+02  9.36377307E+00 -2.58314350E-01  7.36659356E+00
  40   40   40     O    8   --   9.54693573E+01  8.00617689E+00  1.67756733E-01  6.02021650E+00
  41   41   41     Al   13  --   2.46212186E+01  1.04135692E+01 -7.70445887E-02  4.85444527E-01
  42   42   42     Al   13  --   2.44784008E+01  1.07314723E+01  3.55570039E-01  4.85406527E-01
  43   43   43     Al   13  --   2.45781190E+01  1.03001431E+01 -7.12881721E-02  4.85435093E-01
  44   44   44     Al   13  --   2.45737193E+01  1.03034177E+01 -1.44574401E-01  4.85441047E-01
  45   45   45     Al   13  --   2.44372206E+01  1.05647593E+01  5.40523393E-02  4.85228977E-01
  46   46   46     Al   13  --   2.46318886E+01  1.07121188E+01  3.18731433E-01  4.85484473E-01
  47   47   47     Al   13  --   2.45734341E+01  1.02489423E+01 -4.97863430E-02  4.85438527E-01
  48   48   48     Al   13  --   2.45753198E+01  1.03383826E+01  6.04021988E-02  4.85575232E-01
  49   49   49     As   33  --   4.91644977E+01  2.90800064E+01  9.74855075E-02  1.19993620E+01
  50   50   50     As   33  --   5.00143402E+01  2.88933758E+01  2.17504543E-01  1.20034513E+01
  51   51   51     As   33  --   4.96859395E+01  2.95533248E+01  5.02187484E-01  1.20011183E+01
  52   52   52     As   33  --   4.96832984E+01  2.88049841E+01  1.50572349E-01  1.20020850E+01
  53   53   53     As   33  --   5.00403352E+01  2.90563063E+01  5.42423176E-02  1.20034348E+01
  54   54   54     As   33  --   4.88850973E+01  3.04765625E+01  9.24942031E-01  1.19989274E+01
  55   55   55     As   33  --   4.96844903E+01  2.91961640E+01  2.30304056E-01  1.20024578E+01
  56   56   56     As   33  --   4.96637679E+01  2.87920207E+01  1.56631305E-01  1.20007556E+01
  57   57   57     Xe   54  --   4.63909789E+02  5.24860608E+01  5.78060433E-01  7.99054270E+00
  58   58   58     Xe   54  --   4.45334244E+02  5.20616020E+01  1.76402548E-01  8.00047597E+00
  59   59   59     Xe   54  --   4.67046963E+02  5.23268776E+01 -2.32468172E-01  8.00017538E+00
  60   60   60     Xe   54  --   4.45280327E+02  5.23650693E+01 -3.64939053E-01  7.98605918E+00
  61   61   61     Xe   54  --   4.42449813E+02  5.32125485E+01 -4.03748473E-01  7.98576529E+00
  62   62   62     Xe   54  --   4.66511465E+02  5.23536198E+01 -1.93023892E-01  7.99106390E+00
  63   63   63     Xe   54  --   4.11370878E+02  5.19992350E+01 -1.33042365E-01  7.96566015E+00
  64   64   64     Xe   54  --   4.11324175E+02  5.20051576E+01 -1.51155100E-01  7.96564501E+00
------------------------------------------------------------------------------------------------
  Sum                            8.98331384E+03  1.10051478E+03 -1.76902382E-11  4.48000001E+02
```

critic2 took 30.4 s, reading the grids included, with 16 threads (AMD EPYC).

The basins hold 448.000 of the cell's 448 valence electrons, and fill 1331.19 of its 1331.19 Å³. An atom's charge is the valence count that the calculation gives it, less the electrons N in its basin. Its radius is that of a sphere of the basin's volume.

The moments are sums of VASP's spin density in soft-edged spheres round the atoms, as large as can be without overlapping (radii O 0.55 Å). They miss the spin between the spheres, so they can lie below VASP's projected moments.

| Site | Atoms | Fractional position | Valence | N | Charge (e) | Volume (Å³) | Radius (Å) | Moment in a sphere (μB) |
| --- | --- | --- | --- | --- | --- | --- | --- | --- |
| Al1 | 1 | 0.999 0.998 0.514 | 3 | 0.485 | +2.515 | 3.65 | 0.96 | 0.00 |
| Al2 | 1 | 0.740 0.407 0.994 | 3 | 0.485 | +2.515 | 3.63 | 0.95 | 0.00 |
| Al3 | 1 | 0.307 0.308 0.128 | 3 | 0.485 | +2.515 | 3.64 | 0.95 | 0.00 |
| Al4 | 1 | 0.432 0.098 0.379 | 3 | 0.485 | +2.515 | 3.64 | 0.95 | 0.00 |
| Al5 | 1 | 0.499 0.499 0.514 | 3 | 0.485 | +2.515 | 3.62 | 0.95 | 0.00 |
| Al6 | 1 | 0.240 0.908 0.993 | 3 | 0.485 | +2.514 | 3.65 | 0.96 | 0.00 |
| Al7 | 1 | 0.807 0.808 0.128 | 3 | 0.485 | +2.515 | 3.64 | 0.95 | 0.00 |
| Al8 | 1 | 0.932 0.598 0.380 | 3 | 0.486 | +2.514 | 3.64 | 0.95 | 0.00 |
| As1 | 1 | 0.499 0.164 0.515 | 15 | 11.999 | +3.001 | 7.29 | 1.20 | 0.00 |
| As2 | 1 | 0.239 0.241 0.992 | 15 | 12.004 | +2.996 | 7.41 | 1.21 | 0.00 |
| As3 | 1 | 0.808 0.475 0.129 | 15 | 12.001 | +2.999 | 7.36 | 1.21 | 0.00 |
| As4 | 1 | 0.931 0.931 0.379 | 15 | 12.002 | +2.998 | 7.36 | 1.21 | 0.00 |
| As5 | 1 | 0.999 0.665 0.516 | 15 | 12.003 | +2.997 | 7.42 | 1.21 | 0.00 |
| As6 | 1 | 0.740 0.742 0.993 | 15 | 11.999 | +3.001 | 7.24 | 1.20 | 0.00 |
| As7 | 1 | 0.308 0.975 0.129 | 15 | 12.002 | +2.998 | 7.36 | 1.21 | 0.00 |
| As8 | 1 | 0.431 0.431 0.379 | 15 | 12.001 | +2.999 | 7.36 | 1.21 | 0.00 |
| Xe1 | 1 | 0.578 0.437 0.672 | 8 | 7.990 | +0.010 | 68.74 | 2.54 | 0.00 |
| Xe2 | 1 | 0.118 0.746 0.754 | 8 | 8.001 | -0.001 | 65.99 | 2.51 | 0.00 |
| Xe3 | 1 | 0.118 0.196 0.753 | 8 | 8.000 | 0.000 | 69.21 | 2.55 | 0.00 |
| Xe4 | 1 | 0.673 0.014 0.861 | 8 | 7.986 | +0.014 | 65.98 | 2.51 | 0.00 |
| Xe5 | 1 | 0.564 0.904 0.646 | 8 | 7.986 | +0.014 | 65.56 | 2.50 | 0.00 |
| Xe6 | 1 | 0.659 0.514 0.835 | 8 | 7.991 | +0.009 | 69.13 | 2.55 | 0.00 |
| Xe7 | 1 | 0.870 0.203 0.254 | 8 | 7.966 | +0.034 | 60.96 | 2.44 | 0.00 |
| Xe8 | 1 | 0.370 0.703 0.254 | 8 | 7.966 | +0.034 | 60.95 | 2.44 | 0.00 |
| O1 | 1 | 0.467 0.129 0.448 | 6 | 7.410 | -1.410 | 15.95 | 1.56 | 0.00 |
| O2 | 1 | 0.762 0.096 0.037 | 6 | 6.022 | -0.022 | 14.30 | 1.51 | +0.58 |
| O3 | 1 | 0.273 0.274 0.059 | 6 | 7.409 | -1.409 | 15.96 | 1.56 | 0.00 |
| O4 | 1 | 0.472 0.311 0.969 | 6 | 7.363 | -1.363 | 21.43 | 1.72 | 0.00 |
| O5 | 1 | 0.983 0.311 0.969 | 6 | 7.363 | -1.363 | 21.35 | 1.72 | 0.00 |
| O6 | 1 | 0.228 0.067 0.969 | 6 | 7.366 | -1.366 | 19.44 | 1.67 | 0.00 |
| O7 | 1 | 0.266 0.095 0.539 | 6 | 7.364 | -1.364 | 21.39 | 1.72 | 0.00 |
| O8 | 1 | 0.756 0.095 0.539 | 6 | 7.363 | -1.363 | 21.47 | 1.72 | 0.00 |
| O9 | 1 | 0.510 0.339 0.537 | 6 | 7.370 | -1.370 | 19.05 | 1.66 | 0.00 |
| O10 | 1 | 0.977 0.310 0.470 | 6 | 6.021 | -0.021 | 14.71 | 1.52 | -0.58 |
| O11 | 1 | 0.775 0.440 0.063 | 6 | 7.410 | -1.410 | 15.96 | 1.56 | 0.00 |
| O12 | 1 | 0.453 0.786 0.422 | 6 | 6.021 | -0.021 | 14.14 | 1.50 | +0.58 |
| O13 | 1 | 0.964 0.964 0.445 | 6 | 7.409 | -1.409 | 15.96 | 1.56 | 0.00 |
| O14 | 1 | 0.164 0.001 0.355 | 6 | 7.366 | -1.366 | 18.94 | 1.65 | 0.00 |
| O15 | 1 | 0.676 0.001 0.355 | 6 | 7.366 | -1.366 | 18.94 | 1.65 | 0.00 |
| O16 | 1 | 0.920 0.757 0.356 | 6 | 7.366 | -1.366 | 18.93 | 1.65 | 0.00 |
| O17 | 1 | 0.575 0.405 0.152 | 6 | 7.366 | -1.366 | 18.95 | 1.65 | 0.00 |
| O18 | 1 | 0.064 0.405 0.152 | 6 | 7.366 | -1.366 | 18.94 | 1.65 | 0.00 |
| O19 | 1 | 0.819 0.649 0.152 | 6 | 7.367 | -1.367 | 18.95 | 1.65 | 0.00 |
| O20 | 1 | 0.286 0.620 0.086 | 6 | 6.022 | -0.022 | 14.18 | 1.50 | -0.58 |
| O21 | 1 | 0.966 0.632 0.449 | 6 | 7.409 | -1.409 | 15.96 | 1.56 | 0.00 |
| O22 | 1 | 0.262 0.597 0.037 | 6 | 6.020 | -0.020 | 14.71 | 1.52 | -0.58 |
| O23 | 1 | 0.774 0.777 0.059 | 6 | 7.410 | -1.410 | 15.95 | 1.56 | 0.00 |
| O24 | 1 | 0.972 0.811 0.969 | 6 | 7.363 | -1.363 | 21.21 | 1.72 | 0.00 |
| O25 | 1 | 0.483 0.811 0.969 | 6 | 7.364 | -1.364 | 21.22 | 1.72 | 0.00 |
| O26 | 1 | 0.729 0.567 0.971 | 6 | 7.370 | -1.370 | 19.15 | 1.66 | 0.00 |
| O27 | 1 | 0.767 0.595 0.539 | 6 | 7.363 | -1.363 | 21.08 | 1.71 | 0.00 |
| O28 | 1 | 0.255 0.595 0.539 | 6 | 7.364 | -1.364 | 20.96 | 1.71 | 0.00 |
| O29 | 1 | 0.011 0.840 0.538 | 6 | 7.366 | -1.366 | 19.38 | 1.67 | 0.00 |
| O30 | 1 | 0.477 0.809 0.471 | 6 | 6.022 | -0.022 | 14.29 | 1.51 | +0.58 |
| O31 | 1 | 0.274 0.941 0.062 | 6 | 7.409 | -1.409 | 15.95 | 1.56 | 0.00 |
| O32 | 1 | 0.953 0.286 0.422 | 6 | 6.022 | -0.022 | 14.18 | 1.50 | -0.58 |
| O33 | 1 | 0.465 0.466 0.445 | 6 | 7.410 | -1.410 | 15.96 | 1.56 | 0.00 |
| O34 | 1 | 0.664 0.501 0.355 | 6 | 7.366 | -1.366 | 18.95 | 1.65 | 0.00 |
| O35 | 1 | 0.175 0.501 0.355 | 6 | 7.366 | -1.366 | 18.93 | 1.65 | 0.00 |
| O36 | 1 | 0.420 0.257 0.356 | 6 | 7.367 | -1.367 | 18.96 | 1.65 | 0.00 |
| O37 | 1 | 0.075 0.905 0.152 | 6 | 7.365 | -1.365 | 18.95 | 1.65 | 0.00 |
| O38 | 1 | 0.563 0.905 0.152 | 6 | 7.366 | -1.366 | 18.93 | 1.65 | 0.00 |
| O39 | 1 | 0.319 0.149 0.152 | 6 | 7.367 | -1.367 | 18.93 | 1.65 | 0.00 |
| O40 | 1 | 0.786 0.120 0.085 | 6 | 6.020 | -0.020 | 14.15 | 1.50 | +0.58 |

For an error bar the charges were found again in r²SCAN with lighter settings: 500 eV, a 2×1×1 mesh, a grid of 80×144×360 points and no rVV10.

```
* Integrated atomic properties
# Integrable properties 1 to 4
# Id   cp   ncp   Name  Z   mult     Volume            Pop             Lap          electrons
  1    1    1      O    8   --   1.07284816E+02  9.35916708E+00  1.05462773E-01  7.40524330E+00
  2    2    2      O    8   --   9.70907738E+01  8.04709701E+00  3.78796751E-01  6.02238157E+00
  3    3    3      O    8   --   1.07392343E+02  9.40206488E+00 -6.85947500E-01  7.40577059E+00
  4    4    4      O    8   --   1.43479533E+02  9.40634596E+00  1.03137538E-01  7.35990029E+00
  5    5    5      O    8   --   1.43323180E+02  9.37197006E+00  9.27261411E-02  7.35947865E+00
  6    6    6      O    8   --   1.30539894E+02  9.36446091E+00 -2.12087572E-03  7.36348757E+00
  7    7    7      O    8   --   1.42996400E+02  9.37180431E+00  1.23224941E-01  7.36040980E+00
  8    8    8      O    8   --   1.43926362E+02  9.35213040E+00 -3.44861516E-01  7.35999693E+00
  9    9    9      O    8   --   1.28342093E+02  9.36140963E+00  5.79824981E-01  7.36821853E+00
  10   10   10     O    8   --   9.94536512E+01  7.98521683E+00  1.14368480E-01  6.02154937E+00
  11   11   11     O    8   --   1.07398478E+02  9.38737034E+00  2.78622456E-01  7.40558901E+00
  12   12   12     O    8   --   9.59114895E+01  8.09208928E+00 -1.00851784E-01  6.02141080E+00
  13   13   13     O    8   --   1.07341531E+02  9.44340476E+00  1.18535167E-01  7.40482894E+00
  14   14   14     O    8   --   1.27027427E+02  9.49044563E+00 -1.13682235E-01  7.36363407E+00
  15   15   15     O    8   --   1.27502757E+02  9.49604258E+00 -2.28538489E-01  7.36340450E+00
  16   16   16     O    8   --   1.27123354E+02  9.39214117E+00  4.91341205E-01  7.36485041E+00
  17   17   17     O    8   --   1.27015290E+02  9.40073063E+00 -1.29955016E-01  7.36329289E+00
  18   18   18     O    8   --   1.27497646E+02  9.39469948E+00  2.04761844E-02  7.36334048E+00
  19   19   19     O    8   --   1.27295662E+02  9.31609253E+00 -1.21292878E-01  7.36604103E+00
  20   20   20     O    8   --   9.61066793E+01  8.03877383E+00 -1.95774024E-01  6.02358116E+00
  21   21   21     O    8   --   1.07392954E+02  9.39513824E+00  1.87855906E-01  7.40515878E+00
  22   22   22     O    8   --   9.96351383E+01  8.01990696E+00 -5.30361741E-02  6.02075463E+00
  23   23   23     O    8   --   1.07305763E+02  9.45219206E+00 -1.80022999E-01  7.40600330E+00
  24   24   24     O    8   --   1.41763768E+02  9.37419043E+00  3.73206338E-02  7.35943869E+00
  25   25   25     O    8   --   1.42037549E+02  9.36483402E+00 -4.36665448E-01  7.36022484E+00
  26   26   26     O    8   --   1.28998471E+02  9.32880823E+00  6.48142196E-01  7.36860308E+00
  27   27   27     O    8   --   1.41189802E+02  9.36507397E+00 -1.40068331E-03  7.35984056E+00
  28   28   28     O    8   --   1.40298990E+02  9.34680753E+00 -5.06204947E-02  7.35985751E+00
  29   29   29     O    8   --   1.30183773E+02  9.50380461E+00  6.94594060E-01  7.36326575E+00
  30   30   30     O    8   --   9.69380976E+01  7.98444283E+00  5.86858929E-01  6.02346902E+00
  31   31   31     O    8   --   1.07316835E+02  9.37723782E+00  8.96478170E-02  7.40400543E+00
  32   32   32     O    8   --   9.61546746E+01  8.07478673E+00 -2.82656650E-01  6.02280485E+00
  33   33   33     O    8   --   1.07374145E+02  9.46779708E+00  5.59709260E-02  7.40572259E+00
  34   34   34     O    8   --   1.27062773E+02  9.46248377E+00 -9.05549542E-02  7.36335013E+00
  35   35   35     O    8   --   1.27455905E+02  9.52547399E+00  8.29387646E-02  7.36397067E+00
  36   36   36     O    8   --   1.27349920E+02  9.38727246E+00  3.86117181E-01  7.36564911E+00
  37   37   37     O    8   --   1.27074848E+02  9.40157813E+00 -9.78217583E-02  7.36296031E+00
  38   38   38     O    8   --   1.27463031E+02  9.38303553E+00 -1.04376193E+00  7.36384686E+00
  39   39   39     O    8   --   1.27115435E+02  9.31848265E+00 -3.33425962E-01  7.36536062E+00
  40   40   40     O    8   --   9.59296945E+01  8.00460093E+00  1.05770293E+00  6.02250136E+00
  41   41   41     Al   13  --   2.48480182E+01  1.05386359E+01 -8.46735093E-01  4.87882320E-01
  42   42   42     Al   13  --   2.46854088E+01  1.02824637E+01 -3.31036753E-01  4.87717370E-01
  43   43   43     Al   13  --   2.47914181E+01  1.02741637E+01  4.56282115E-02  4.87776012E-01
  44   44   44     Al   13  --   2.47947311E+01  1.02004707E+01 -1.42566997E-01  4.87967314E-01
  45   45   45     Al   13  --   2.46423807E+01  1.08136550E+01 -9.44316315E-01  4.87610589E-01
  46   46   46     Al   13  --   2.48555730E+01  1.02662166E+01 -1.88169477E-01  4.87955520E-01
  47   47   47     Al   13  --   2.47911469E+01  1.02315625E+01 -1.75606018E-01  4.87794015E-01
  48   48   48     Al   13  --   2.47910038E+01  1.02552454E+01 -4.59732219E-01  4.87892709E-01
  49   49   49     As   33  --   4.93546809E+01  2.86478117E+01  1.24983434E-02  1.20045598E+01
  50   50   50     As   33  --   5.02187309E+01  2.99693318E+01  4.60705365E-01  1.20078375E+01
  51   51   51     As   33  --   4.99047946E+01  2.84681154E+01 -1.54696303E-02  1.20061994E+01
  52   52   52     As   33  --   4.99185937E+01  2.87774249E+01  4.22983363E-03  1.20074175E+01
  53   53   53     As   33  --   5.02609345E+01  2.94559651E+01 -3.41808751E-01  1.20084263E+01
  54   54   54     As   33  --   4.90390208E+01  2.94490476E+01 -1.24795311E-01  1.20042678E+01
  55   55   55     As   33  --   4.99045999E+01  2.84620753E+01  1.14405527E-01  1.20075139E+01
  56   56   56     As   33  --   4.98982395E+01  2.87881724E+01  1.01859030E-02  1.20059807E+01
  57   57   57     Xe   54  --   4.65991502E+02  5.33275675E+01 -1.99815316E-01  7.99416718E+00
  58   58   58     Xe   54  --   4.44657373E+02  5.13992693E+01  1.93699604E+00  8.00416866E+00
  59   59   59     Xe   54  --   4.65925166E+02  5.26037644E+01 -1.78221839E+00  8.00418763E+00
  60   60   60     Xe   54  --   4.47333597E+02  6.23632875E+01  1.04851667E+00  7.98904480E+00
  61   61   61     Xe   54  --   4.43328927E+02  5.24664643E+01 -2.74669253E-01  7.98825838E+00
  62   62   62     Xe   54  --   4.68568045E+02  5.22409945E+01 -3.08718917E-01  7.99438815E+00
  63   63   63     Xe   54  --   4.13180874E+02  5.15329634E+01  6.00435104E-01  7.96769703E+00
  64   64   64     Xe   54  --   4.13109778E+02  5.15233049E+01  2.12861766E-01  7.96767637E+00
  65    --   --    ??   --  --   2.85515731E-01  4.02594412E-04 -4.14650728E-02  4.03484895E-04
  66    --   --    ??   --  --   2.64199405E-01  3.67442443E-04 -9.93461541E-03  3.68258384E-04
  67    --   --    ??   --  --   2.59245249E-01  3.62837270E-04 -1.83938510E-02  3.63671439E-04
  68    --   --    ??   --  --   2.49734322E-01  3.47154414E-04 -2.01019308E-02  3.47959568E-04
  69    --   --    ??   --  --   2.21911686E-01  2.41235206E-04  4.74758342E-02  2.41235065E-04
  70    --   --    ??   --  --   2.49838711E-01  2.74290506E-04 -9.64872264E-03  2.74253914E-04
  71    --   --    ??   --  --   3.29487099E-01  8.29224165E-05 -8.60907293E-03  8.23348787E-05
  72    --   --    ??   --  --   1.73445217E+00  2.19959984E-04 -6.63015736E-03  2.21685341E-04
  73    --   --    ??   --  --   6.96786278E-01  8.87114937E-05  1.60221844E-02  8.88213817E-05
  74    --   --    ??   --  --   1.37211222E-01  1.32984870E-05 -1.93508164E-04  1.35295571E-05
------------------------------------------------------------------------------------------------
  Sum                            8.98331384E+03  1.10735178E+03 -1.54473615E-12  4.47999990E+02
```

critic2 took 17.5 s, reading the grids included, with 16 threads (AMD EPYC).

Then they were found with those settings in the hybrid HSE06.

```
       N       E                     dE             d eps       ncg     rms          rms(c)
DAV:   1    -0.460514759668E+03   -0.46051E+03   -0.14138E+01  2768   0.197E+01    0.156E+01
DAV:   2    -0.460626100624E+03   -0.11134E+00   -0.84457E-01  2520   0.320E+00    0.159E+01
DAV:   3    -0.460615479772E+03    0.10621E-01   -0.60760E-02  2952   0.854E-01    0.128E+01
DAV:   4    -0.460604654666E+03    0.10825E-01   -0.47725E-03  1712   0.256E-01    0.966E+00
DAV:   5    -0.460598330627E+03    0.63240E-02   -0.26273E-03  1288   0.198E-01    0.725E+00
DAV:   6    -0.460594927334E+03    0.34033E-02   -0.19900E-03  1224   0.165E-01    0.541E+00
DAV:   7    -0.460593085580E+03    0.18418E-02   -0.10603E-03  1104   0.163E-01    0.404E+00
DAV:   8    -0.460592066568E+03    0.10190E-02   -0.92367E-04  1088   0.136E-01    0.301E+00
DAV:   9    -0.460591510567E+03    0.55600E-03   -0.62454E-04  1056   0.131E-01    0.223E+00
DAV:  10    -0.460591186961E+03    0.32361E-03   -0.45992E-04  1056   0.962E-02    0.166E+00
DAV:  11    -0.460590995760E+03    0.19120E-03   -0.27727E-04  1056   0.882E-02    0.122E+00
DAV:  12    -0.460590872729E+03    0.12303E-03   -0.18662E-04  1056   0.611E-02    0.903E-01
DAV:  13    -0.460590789800E+03    0.82929E-04   -0.11052E-04  1056   0.550E-02    0.664E-01
DAV:  14    -0.460590727485E+03    0.62315E-04   -0.76848E-05  1056   0.389E-02
   1 F= -.46059073E+03 E0= -.46059073E+03  d E =-.787184E-22  mag=    -0.0000
```

```
* Integrated atomic properties
# Integrable properties 1 to 4
# Id   cp   ncp   Name  Z   mult     Volume            Pop             Lap          electrons
  1    1    1      O    8   --   1.07458620E+02  9.36821142E+00  1.22771410E-01  7.41569073E+00
  2    2    2      O    8   --   9.74953180E+01  8.04444946E+00  5.40613815E-01  6.02103654E+00
  3    3    3      O    8   --   1.07570632E+02  9.41130775E+00 -7.13291726E-01  7.41642865E+00
  4    4    4      O    8   --   1.43908721E+02  9.41611686E+00  1.06927379E-01  7.37113583E+00
  5    5    5      O    8   --   1.43789739E+02  9.38183923E+00  6.80040839E-02  7.37078744E+00
  6    6    6      O    8   --   1.30798180E+02  9.37431320E+00 -5.54999020E-02  7.37476724E+00
  7    7    7      O    8   --   1.43398270E+02  9.38155925E+00  1.81355390E-01  7.37159599E+00
  8    8    8      O    8   --   1.43875041E+02  9.36189784E+00  9.87207233E-02  7.37117808E+00
  9    9    9      O    8   --   1.28391755E+02  9.37124338E+00  4.84544619E-01  7.37945910E+00
  10   10   10     O    8   --   9.97806721E+01  7.98221096E+00  1.04282371E-01  6.01982841E+00
  11   11   11     O    8   --   1.07598172E+02  9.39740318E+00  2.93245425E-01  7.41705452E+00
  12   12   12     O    8   --   9.62520713E+01  8.08805663E+00 -1.18756125E-01  6.01843060E+00
  13   13   13     O    8   --   1.07539279E+02  9.45351929E+00  1.01934908E-01  7.41640274E+00
  14   14   14     O    8   --   1.27194003E+02  9.49935428E+00 -1.17945886E-01  7.37350425E+00
  15   15   15     O    8   --   1.27665278E+02  9.50504143E+00 -2.52282278E-01  7.37336125E+00
  16   16   16     O    8   --   1.27302427E+02  9.40137803E+00  4.59376745E-01  7.37499862E+00
  17   17   17     O    8   --   1.27196418E+02  9.40967644E+00 -1.17363214E-01  7.37315202E+00
  18   18   18     O    8   --   1.27660898E+02  9.40374661E+00  2.25581591E-02  7.37328916E+00
  19   19   19     O    8   --   1.27481883E+02  9.32536834E+00 -1.27588825E-01  7.37618832E+00
  20   20   20     O    8   --   9.64408939E+01  8.03483890E+00 -1.89278828E-01  6.02067523E+00
  21   21   21     O    8   --   1.07569031E+02  9.40436364E+00  1.61630748E-01  7.41580634E+00
  22   22   22     O    8   --   9.99593110E+01  8.01692366E+00 -8.09230500E-02  6.01906521E+00
  23   23   23     O    8   --   1.07481465E+02  9.46135791E+00 -2.02858905E-01  7.41661709E+00
  24   24   24     O    8   --   1.42174646E+02  9.38394367E+00  8.37254808E-02  7.37063963E+00
  25   25   25     O    8   --   1.42348517E+02  9.37464886E+00 -5.34586905E-01  7.37147807E+00
  26   26   26     O    8   --   1.29018069E+02  9.33859993E+00  6.74105004E-01  7.37977735E+00
  27   27   27     O    8   --   1.41493764E+02  9.37484384E+00 -1.04917294E-02  7.37108704E+00
  28   28   28     O    8   --   1.40734379E+02  9.35669121E+00 -6.84310683E-02  7.37120589E+00
  29   29   29     O    8   --   1.30445203E+02  9.51362932E+00  6.70129120E-01  7.37459392E+00
  30   30   30     O    8   --   9.73356409E+01  7.98166858E+00  6.24749625E-01  6.02197313E+00
  31   31   31     O    8   --   1.07516720E+02  9.38728795E+00  1.16136533E-01  7.41549242E+00
  32   32   32     O    8   --   9.65026182E+01  8.07090787E+00 -2.76454818E-01  6.01996568E+00
  33   33   33     O    8   --   1.07573394E+02  9.47786565E+00  3.65644184E-02  7.41725864E+00
  34   34   34     O    8   --   1.27235305E+02  9.47138433E+00 -9.61344135E-02  7.37319341E+00
  35   35   35     O    8   --   1.27613455E+02  9.53444363E+00  5.54900891E-02  7.37390767E+00
  36   36   36     O    8   --   1.27525807E+02  9.39649055E+00  3.59732335E-01  7.37576801E+00
  37   37   37     O    8   --   1.27254296E+02  9.41054959E+00 -8.99901026E-02  7.37285780E+00
  38   38   38     O    8   --   1.27626749E+02  9.39211660E+00 -1.04784616E+00  7.37383750E+00
  39   39   39     O    8   --   1.27305209E+02  9.32778403E+00 -3.37085004E-01  7.37554264E+00
  40   40   40     O    8   --   9.62634152E+01  8.00043862E+00  1.06014984E+00  6.01936970E+00
  41   41   41     Al   13  --   2.49420607E+01  1.05479166E+01 -8.37145023E-01  4.97073302E-01
  42   42   42     Al   13  --   2.47851237E+01  1.02917198E+01 -3.35550235E-01  4.96882213E-01
  43   43   43     Al   13  --   2.48916509E+01  1.02835068E+01  4.87787009E-02  4.96929774E-01
  44   44   44     Al   13  --   2.48951588E+01  1.02098493E+01 -1.43087014E-01  4.97147319E-01
  45   45   45     Al   13  --   2.47435189E+01  1.08228948E+01 -9.33005441E-01  4.96749728E-01
  46   46   46     Al   13  --   2.49505545E+01  1.02755237E+01 -1.85246156E-01  4.97174985E-01
  47   47   47     Al   13  --   2.48909729E+01  1.02409094E+01 -1.73179560E-01  4.96950557E-01
  48   48   48     Al   13  --   2.48918677E+01  1.02646052E+01 -4.59431003E-01  4.97057240E-01
  49   49   49     As   33  --   4.82334596E+01  2.86036464E+01  1.10013806E-02  1.19585350E+01
  50   50   50     As   33  --   4.90433098E+01  2.99251557E+01  4.94120787E-01  1.19618653E+01
  51   51   51     As   33  --   4.87596511E+01  2.84242465E+01 -1.45521166E-02  1.19603503E+01
  52   52   52     As   33  --   4.87740213E+01  2.87334862E+01  5.21007620E-02  1.19614920E+01
  53   53   53     As   33  --   4.90857743E+01  2.94116928E+01 -3.03764770E-01  1.19623409E+01
  54   54   54     As   33  --   4.79399706E+01  2.94047891E+01 -8.58465832E-02  1.19581933E+01
  55   55   55     As   33  --   4.87596858E+01  2.84181578E+01  9.68667115E-02  1.19616198E+01
  56   56   56     As   33  --   4.87538501E+01  2.87443115E+01  4.47613905E-02  1.19601225E+01
  57   57   57     Xe   54  --   4.64922276E+02  5.33282614E+01  7.66428297E-02  7.98901391E+00
  58   58   58     Xe   54  --   4.44190300E+02  5.13999064E+01  2.18603270E+00  7.99715507E+00
  59   59   59     Xe   54  --   4.65450534E+02  5.26044402E+01 -1.83051303E+00  7.99661169E+00
  60   60   60     Xe   54  --   4.47035926E+02  6.23640893E+01  8.91714521E-01  7.98593009E+00
  61   61   61     Xe   54  --   4.43093642E+02  5.24672973E+01 -9.61123944E-01  7.98532412E+00
  62   62   62     Xe   54  --   4.67798186E+02  5.22416716E+01 -1.96306582E-01  7.98913596E+00
  63   63   63     Xe   54  --   4.13224934E+02  5.15340560E+01  6.24322807E-01  7.96771767E+00
  64   64   64     Xe   54  --   4.13148864E+02  5.15243904E+01  2.34775301E-01  7.96768699E+00
  65    --   --    ??   --  --   2.93042040E-01  3.88029963E-04 -4.31243425E-02  3.90380036E-04
  66    --   --    ??   --  --   2.67370762E-01  3.49375470E-04 -1.05238392E-02  3.51513735E-04
  67    --   --    ??   --  --   2.57971004E-01  3.39188872E-04 -1.60929328E-02  3.41254825E-04
  68    --   --    ??   --  --   2.49501696E-01  3.25796965E-04 -1.62501828E-02  3.27801287E-04
  69    --   --    ??   --  --   2.14083813E-01  2.15365545E-04  4.05823214E-02  2.17049090E-04
  70    --   --    ??   --  --   2.47611493E-01  2.51317232E-04 -8.96057524E-03  2.53298222E-04
  71    --   --    ??   --  --   3.87569270E-01  9.14452488E-05 -1.39990687E-03  9.27779356E-05
  72    --   --    ??   --  --   1.33404854E+00  1.75833959E-04  3.22971911E-03  1.77194992E-04
  73    --   --    ??   --  --   6.80408986E-01  1.22888117E-04 -2.39064542E-01  1.21679650E-04
  74    --   --    ??   --  --   9.03550006E-01  1.03709211E-04 -1.67418112E-02  1.03296882E-04
  75    --   --    ??   --  --   7.35787958E-01  8.71868991E-05  1.87360349E-02  8.76207000E-05
  76    --   --    ??   --  --   4.59645882E-01  3.88573893E-05 -2.69286539E-03  3.88793852E-05
  77    --   --    ??   --  --   3.02697154E-01  2.58494585E-05 -2.78424353E-06  2.59155525E-05
------------------------------------------------------------------------------------------------
  Sum                            8.98331384E+03  1.10735651E+03 -1.42987727E-11  4.47999990E+02
```

The error bar is the root of the sum of the squares of the two changes in each element's mean. It covers the settings and the choice between these two functionals, and not the choice of how to divide space.

| Element | First run (e) | Lighter settings (e) | HSE06 (e) | ± |
| --- | --- | --- | --- | --- |
| Al | +2.515 | +2.512 | +2.503 | 0.009 |
| As | +2.999 | +2.993 | +3.039 | 0.046 |
| Xe | +0.014 | +0.011 | +0.015 | 0.005 |
| O | -1.105 | -1.103 | -1.111 | 0.008 |

Hirshfeld's rule divides space otherwise. It shares the density at each point among the atoms in proportion to their free, neutral densities, and usually gives smaller charges. Here it was applied to the smooth valence density of the first run.

```
* Integrated atomic properties
# Integrable properties 1 to 4
# Id   cp   ncp   Name  Z   mult     Volume            Pop             Lap          electrons
  1    1    1      O    8   --   6.14601397E+01  8.32508924E+00 -2.46968185E+00  6.33720783E+00
  2    2    2      O    8   --   8.30849885E+01  7.92456423E+00 -4.90146190E-01  5.92263542E+00
  3    3    3      O    8   --   6.15086502E+01  8.33638456E+00 -2.47327089E+00  6.33700761E+00
  4    4    4      O    8   --   7.96095832E+01  8.29899975E+00 -2.35075907E+00  6.32080114E+00
  5    5    5      O    8   --   7.96706506E+01  8.29181292E+00 -2.35003561E+00  6.32078702E+00
  6    6    6      O    8   --   7.46741520E+01  8.31716472E+00 -2.35468166E+00  6.32255543E+00
  7    7    7      O    8   --   7.92302553E+01  8.29258638E+00 -2.34963363E+00  6.32106386E+00
  8    8    8      O    8   --   7.92874458E+01  8.29483209E+00 -2.34894979E+00  6.32094573E+00
  9    9    9      O    8   --   7.26710648E+01  8.39572489E+00 -2.37394334E+00  6.32376444E+00
  10   10   10     O    8   --   8.47290926E+01  7.90461137E+00 -4.88198503E-01  5.92126307E+00
  11   11   11     O    8   --   6.14829828E+01  8.32173215E+00 -2.46954514E+00  6.33722176E+00
  12   12   12     O    8   --   8.24905059E+01  7.89156609E+00 -4.87361444E-01  5.92211383E+00
  13   13   13     O    8   --   6.14977185E+01  8.31091226E+00 -2.47115449E+00  6.33703679E+00
  14   14   14     O    8   --   7.30279519E+01  8.30690603E+00 -2.35262692E+00  6.32293559E+00
  15   15   15     O    8   --   7.30794460E+01  8.31745671E+00 -2.35287323E+00  6.32280122E+00
  16   16   16     O    8   --   7.29919391E+01  8.31057304E+00 -2.35382121E+00  6.32290756E+00
  17   17   17     O    8   --   7.31076059E+01  8.35581998E+00 -2.35258669E+00  6.32277345E+00
  18   18   18     O    8   --   7.31210514E+01  8.35774340E+00 -2.35276706E+00  6.32273722E+00
  19   19   19     O    8   --   7.29336013E+01  8.30355048E+00 -2.35266887E+00  6.32305021E+00
  20   20   20     O    8   --   8.26329694E+01  7.91646357E+00 -4.90178121E-01  5.92297742E+00
  21   21   21     O    8   --   6.15070454E+01  8.36927544E+00 -2.47540769E+00  6.33705233E+00
  22   22   22     O    8   --   8.47506683E+01  7.91749535E+00 -4.86046026E-01  5.92131425E+00
  23   23   23     O    8   --   6.14678475E+01  8.30723332E+00 -2.46261875E+00  6.33729493E+00
  24   24   24     O    8   --   7.90177098E+01  8.29043747E+00 -2.34279554E+00  6.32081760E+00
  25   25   25     O    8   --   7.87423683E+01  8.29459771E+00 -2.34466433E+00  6.32120468E+00
  26   26   26     O    8   --   7.27553587E+01  8.31519828E+00 -2.36245180E+00  6.32358794E+00
  27   27   27     O    8   --   7.89082964E+01  8.30641192E+00 -2.34892232E+00  6.32102512E+00
  28   28   28     O    8   --   7.88267179E+01  8.29827999E+00 -2.34907934E+00  6.32122691E+00
  29   29   29     O    8   --   7.45700943E+01  8.30481582E+00 -2.35178125E+00  6.32259780E+00
  30   30   30     O    8   --   8.30528613E+01  7.89970523E+00 -4.89519965E-01  5.92266825E+00
  31   31   31     O    8   --   6.15004002E+01  8.33029825E+00 -2.47175644E+00  6.33704641E+00
  32   32   32     O    8   --   8.26596738E+01  7.89383823E+00 -4.87958353E-01  5.92302531E+00
  33   33   33     O    8   --   6.14817376E+01  8.30616637E+00 -2.47097586E+00  6.33717031E+00
  34   34   34     O    8   --   7.31111485E+01  8.30813418E+00 -2.35187739E+00  6.32280336E+00
  35   35   35     O    8   --   7.30586518E+01  8.31085830E+00 -2.35298813E+00  6.32292070E+00
  36   36   36     O    8   --   7.29712171E+01  8.31357361E+00 -2.35644063E+00  6.32294212E+00
  37   37   37     O    8   --   7.31245128E+01  8.35137921E+00 -2.35289695E+00  6.32272266E+00
  38   38   38     O    8   --   7.30419659E+01  8.35090266E+00 -2.35407577E+00  6.32289980E+00
  39   39   39     O    8   --   7.29837423E+01  8.30825987E+00 -2.35180876E+00  6.32299097E+00
  40   40   40     O    8   --   8.25007905E+01  7.90790479E+00 -4.86863195E-01  5.92210210E+00
  41   41   41     Al   13  --   1.87470465E+02  1.25058393E+01  5.37792234E+00  2.62976583E+00
  42   42   42     Al   13  --   1.82689309E+02  1.28268595E+01  5.38916793E+00  2.63309769E+00
  43   43   43     Al   13  --   1.66747255E+02  1.23989888E+01  5.38990659E+00  2.63612948E+00
  44   44   44     Al   13  --   1.67137098E+02  1.24022296E+01  5.38449152E+00  2.63626906E+00
  45   45   45     Al   13  --   1.77482239E+02  1.26635682E+01  5.39488134E+00  2.63622433E+00
  46   46   46     Al   13  --   1.87171178E+02  1.28037483E+01  5.38356181E+00  2.62915745E+00
  47   47   47     Al   13  --   1.67129265E+02  1.23478330E+01  5.38598851E+00  2.63632650E+00
  48   48   48     Al   13  --   1.66740320E+02  1.24372102E+01  5.38907153E+00  2.63628820E+00
  49   49   49     As   33  --   1.59782096E+02  3.13709288E+01  4.70522351E+00  1.41911568E+01
  50   50   50     As   33  --   1.65450595E+02  3.11787764E+01  4.69670293E+00  1.41899772E+01
  51   51   51     As   33  --   1.52519153E+02  3.18451105E+01  4.69482430E+00  1.41938352E+01
  52   52   52     As   33  --   1.52293818E+02  3.10959160E+01  4.70359138E+00  1.41939605E+01
  53   53   53     As   33  --   1.64862874E+02  3.13417023E+01  4.69600395E+00  1.41900135E+01
  54   54   54     As   33  --   1.57009603E+02  3.27695138E+01  4.67806757E+00  1.41926891E+01
  55   55   55     As   33  --   1.52293690E+02  3.14868186E+01  4.70138544E+00  1.41940848E+01
  56   56   56     As   33  --   1.52490308E+02  3.10842135E+01  4.70302287E+00  1.41938308E+01
  57   57   57     Xe   54  --   4.40105252E+02  5.24554172E+01 -5.70632034E-02  7.96042108E+00
  58   58   58     Xe   54  --   4.37879435E+02  5.20574594E+01 -1.01376259E-02  7.99635525E+00
  59   59   59     Xe   54  --   4.58191134E+02  5.23224932E+01 -1.09808190E-02  7.99580910E+00
  60   60   60     Xe   54  --   4.24292701E+02  5.23255720E+01 -7.09329827E-02  7.94719494E+00
  61   61   61     Xe   54  --   4.21873863E+02  5.31729315E+01 -7.01539024E-02  7.94680044E+00
  62   62   62     Xe   54  --   4.42179283E+02  5.23249790E+01 -5.26817736E-02  7.96289734E+00
  63   63   63     Xe   54  --   3.68611494E+02  5.19157238E+01 -1.33106717E-01  7.88384430E+00
  64   64   64     Xe   54  --   3.68586813E+02  5.19216886E+01 -1.32944285E-01  7.88387145E+00
------------------------------------------------------------------------------------------------
  Sum                            8.98331384E+03  1.10051478E+03 -6.18026241E-10  4.48000001E+02
```

critic2 took 35.6 s, reading the grids included, with 16 threads (AMD EPYC).

| Element | Valence | Mean N | Hirshfeld charge (e) | Bader charge (e) |
| --- | --- | --- | --- | --- |
| Al | 3 | 2.634 | +0.366 | +2.515 |
| As | 15 | 14.192 | +0.808 | +2.999 |
| Xe | 8 | 7.947 | +0.053 | +0.014 |
| O | 6 | 6.245 | -0.245 | -1.105 |

The nominal charges are oxidation states that were assumed with the composition, and not calculated, so they need not be this structure's. Against them the mean Bader charges are Al +2.51 for +3 (84%), As +3.00 for +5 (60%), Xe +0.01 for +2 (1%) and O -1.11 for -2 (55%).

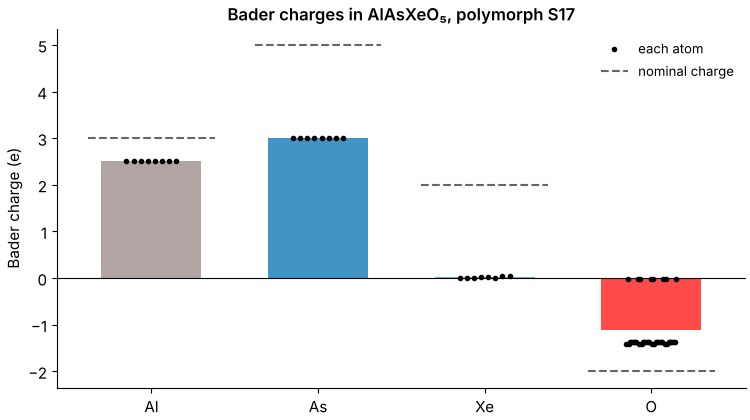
The Bader charge of each atom (dots) and each element's mean (bars), with the assumed nominal charges (dashed).

Neighbours are pairs with no third atom in the sphere that they span, and within 1.2 times either atom's nearest distance, with each distance scaled by the two covalent radii. A contact with under a fifth of the density of the densest one between the same elements is left out, as is one whose line dips twice. Along each pair's straight line the density of all electrons was interpolated, and its least value found. That lies close to the bond critical point of an unbent bond. It is low where closed shells touch, and higher where electrons are shared. Its place divides the distance into two radii.

| Pair | Distance (Å) | In the cell | Least density (e/Å³) | First radius (Å) | Second radius (Å) |
| --- | --- | --- | --- | --- | --- |
| O2–O40 | 1.210 | 1 | 3.722 | 0.60 | 0.60 |
| O10–O32 | 1.210 | 1 | 3.721 | 0.60 | 0.60 |
| O12–O30 | 1.210 | 1 | 3.723 | 0.60 | 0.60 |
| O20–O22 | 1.210 | 1 | 3.720 | 0.60 | 0.60 |
| As1–O9 | 1.663 | 1 | 1.440 | 0.80 | 0.86 |
| As6–O26 | 1.663 | 1 | 1.439 | 0.80 | 0.86 |
| As1–O7 | 1.666 | 1 | 1.432 | 0.80 | 0.87 |
| As3–O17 | 1.666 | 1 | 1.432 | 0.80 | 0.87 |
| As3–O19 | 1.666 | 1 | 1.431 | 0.80 | 0.87 |
| As3–O18 | 1.666 | 1 | 1.432 | 0.80 | 0.87 |
| As4–O14 | 1.666 | 1 | 1.432 | 0.80 | 0.87 |
| As4–O15 | 1.666 | 1 | 1.431 | 0.80 | 0.87 |
| As4–O16 | 1.666 | 1 | 1.432 | 0.80 | 0.87 |
| As6–O25 | 1.666 | 1 | 1.432 | 0.80 | 0.87 |
| As7–O38 | 1.666 | 1 | 1.432 | 0.80 | 0.87 |
| As7–O39 | 1.666 | 1 | 1.432 | 0.80 | 0.87 |
| As8–O35 | 1.666 | 1 | 1.433 | 0.80 | 0.87 |
| As8–O34 | 1.666 | 1 | 1.432 | 0.80 | 0.87 |
| As8–O36 | 1.666 | 1 | 1.431 | 0.80 | 0.87 |
| As1–O8 | 1.667 | 1 | 1.431 | 0.80 | 0.87 |
| As2–O5 | 1.667 | 1 | 1.431 | 0.80 | 0.87 |
| As2–O6 | 1.667 | 1 | 1.431 | 0.80 | 0.87 |
| As2–O4 | 1.667 | 1 | 1.431 | 0.80 | 0.87 |
| As5–O29 | 1.667 | 1 | 1.431 | 0.80 | 0.87 |
| As5–O28 | 1.667 | 1 | 1.431 | 0.80 | 0.87 |
| As5–O27 | 1.667 | 1 | 1.431 | 0.80 | 0.87 |
| As6–O24 | 1.667 | 1 | 1.431 | 0.80 | 0.87 |
| As7–O37 | 1.667 | 1 | 1.431 | 0.80 | 0.87 |
| As1–O1 | 1.670 | 1 | 1.395 | 0.80 | 0.87 |
| As3–O11 | 1.671 | 1 | 1.394 | 0.80 | 0.87 |
| As6–O23 | 1.671 | 1 | 1.394 | 0.80 | 0.87 |
| As8–O33 | 1.671 | 1 | 1.394 | 0.80 | 0.87 |
| As2–O3 | 1.672 | 1 | 1.389 | 0.80 | 0.87 |
| As4–O13 | 1.672 | 1 | 1.390 | 0.80 | 0.87 |
| As5–O21 | 1.672 | 1 | 1.389 | 0.80 | 0.87 |
| As7–O31 | 1.672 | 1 | 1.390 | 0.80 | 0.87 |
| Al4–O1 | 1.733 | 1 | 0.648 | 0.75 | 0.99 |
| Al7–O23 | 1.733 | 1 | 0.648 | 0.75 | 0.99 |
| Al2–O11 | 1.734 | 1 | 0.647 | 0.75 | 0.99 |
| Al5–O33 | 1.734 | 1 | 0.647 | 0.75 | 0.99 |
| Al8–O21 | 1.735 | 1 | 0.644 | 0.75 | 0.99 |
| Al1–O13 | 1.736 | 1 | 0.644 | 0.75 | 0.99 |
| Al3–O3 | 1.736 | 1 | 0.645 | 0.75 | 0.99 |
| Al6–O31 | 1.736 | 1 | 0.644 | 0.75 | 0.99 |
| Al2–O26 | 1.737 | 1 | 0.671 | 0.75 | 0.99 |
| Al5–O9 | 1.738 | 1 | 0.670 | 0.75 | 0.99 |
| Al3–O39 | 1.741 | 1 | 0.667 | 0.75 | 0.99 |
| Al4–O14 | 1.741 | 1 | 0.667 | 0.75 | 0.99 |
| Al7–O19 | 1.741 | 1 | 0.665 | 0.75 | 0.99 |
| Al7–O38 | 1.741 | 1 | 0.667 | 0.75 | 0.99 |
| Al8–O16 | 1.741 | 1 | 0.666 | 0.75 | 0.99 |
| Al1–O7 | 1.742 | 1 | 0.666 | 0.75 | 0.99 |
| Al1–O8 | 1.742 | 1 | 0.665 | 0.75 | 0.99 |
| Al1–O29 | 1.742 | 1 | 0.665 | 0.75 | 0.99 |
| Al2–O4 | 1.742 | 1 | 0.666 | 0.75 | 0.99 |
| Al2–O5 | 1.742 | 1 | 0.666 | 0.75 | 0.99 |
| Al3–O17 | 1.742 | 1 | 0.665 | 0.75 | 0.99 |
| Al3–O18 | 1.742 | 1 | 0.665 | 0.75 | 0.99 |
| Al4–O36 | 1.742 | 1 | 0.665 | 0.75 | 0.99 |
| Al4–O15 | 1.742 | 1 | 0.666 | 0.75 | 0.99 |
| Al5–O27 | 1.742 | 1 | 0.665 | 0.75 | 0.99 |
| Al5–O28 | 1.742 | 1 | 0.666 | 0.75 | 0.99 |
| Al6–O6 | 1.742 | 1 | 0.665 | 0.75 | 0.99 |
| Al6–O25 | 1.742 | 1 | 0.666 | 0.75 | 0.99 |
| Al7–O37 | 1.742 | 1 | 0.666 | 0.75 | 0.99 |
| Al8–O34 | 1.742 | 1 | 0.665 | 0.75 | 0.99 |
| Al8–O35 | 1.742 | 1 | 0.666 | 0.75 | 0.99 |
| Al6–O24 | 1.743 | 1 | 0.665 | 0.75 | 0.99 |
| Xe1–O9 | 3.390 | 1 | 0.057 | 1.90 | 1.49 |
| Xe6–O26 | 3.406 | 1 | 0.056 | 1.91 | 1.50 |
| Xe8–O15 | 3.755 | 1 | 0.029 | 2.10 | 1.65 |
| Xe7–O37 | 3.757 | 1 | 0.029 | 2.10 | 1.65 |
| Xe8–O18 | 3.757 | 1 | 0.029 | 2.10 | 1.65 |
| Xe8–O17 | 3.758 | 1 | 0.029 | 2.10 | 1.65 |
| Xe7–O34 | 3.759 | 1 | 0.029 | 2.11 | 1.65 |
| Xe8–O14 | 3.759 | 1 | 0.029 | 2.11 | 1.65 |
| Xe7–O38 | 3.760 | 1 | 0.029 | 2.11 | 1.65 |
| Xe7–O35 | 3.760 | 1 | 0.029 | 2.11 | 1.65 |
| Xe7–O15 | 3.760 | 1 | 0.029 | 2.11 | 1.65 |
| Xe8–O37 | 3.760 | 1 | 0.029 | 2.11 | 1.65 |
| Xe7–O18 | 3.761 | 1 | 0.029 | 2.11 | 1.65 |
| Xe8–O34 | 3.761 | 1 | 0.029 | 2.11 | 1.65 |
| Xe7–O17 | 3.762 | 1 | 0.029 | 2.11 | 1.66 |
| Xe7–O14 | 3.762 | 1 | 0.029 | 2.11 | 1.66 |
| Xe8–O35 | 3.764 | 1 | 0.029 | 2.11 | 1.66 |
| Xe8–O38 | 3.765 | 1 | 0.029 | 2.11 | 1.66 |
| Xe7–O36 | 3.766 | 1 | 0.029 | 2.11 | 1.66 |
| Xe8–O16 | 3.766 | 1 | 0.029 | 2.11 | 1.66 |
| Xe7–O39 | 3.767 | 1 | 0.029 | 2.11 | 1.66 |
| Xe8–O16 | 3.767 | 1 | 0.029 | 2.11 | 1.66 |
| Xe7–O36 | 3.769 | 1 | 0.029 | 2.11 | 1.66 |
| Xe8–O19 | 3.769 | 1 | 0.029 | 2.11 | 1.66 |
| Xe7–O39 | 3.771 | 1 | 0.029 | 2.11 | 1.66 |
| Xe8–O19 | 3.772 | 1 | 0.029 | 2.11 | 1.66 |
| Xe5–O8 | 3.806 | 1 | 0.027 | 2.13 | 1.67 |
| Xe5–O7 | 3.808 | 1 | 0.027 | 2.13 | 1.68 |
| Xe4–O4 | 3.836 | 1 | 0.025 | 2.15 | 1.69 |
| Xe4–O5 | 3.838 | 1 | 0.025 | 2.15 | 1.69 |
| Xe5–O29 | 3.856 | 1 | 0.024 | 2.16 | 1.70 |
| Xe5–O29 | 3.859 | 1 | 0.024 | 2.16 | 1.70 |
| Xe4–O6 | 3.863 | 1 | 0.024 | 2.16 | 1.70 |
| Xe1–Xe6 | 4.099 | 1 | 0.038 | 2.05 | 2.05 |
| Xe1–Xe2 | 4.304 | 1 | 0.026 | 2.15 | 2.15 |
| Xe1–Xe2 | 4.309 | 1 | 0.026 | 2.15 | 2.15 |
| Xe2–Xe3 | 4.313 | 1 | 0.026 | 2.16 | 2.16 |
| Xe2–Xe6 | 4.316 | 1 | 0.026 | 2.16 | 2.16 |
| Xe2–Xe6 | 4.317 | 1 | 0.026 | 2.16 | 2.16 |
| Xe3–Xe6 | 4.360 | 1 | 0.024 | 2.18 | 2.18 |
| Xe3–Xe6 | 4.361 | 1 | 0.024 | 2.18 | 2.18 |
| Xe1–Xe3 | 4.368 | 1 | 0.023 | 2.18 | 2.18 |
| Xe1–Xe3 | 4.372 | 1 | 0.023 | 2.19 | 2.19 |
| Xe2–Xe5 | 4.372 | 1 | 0.023 | 2.19 | 2.19 |
| Xe2–Xe5 | 4.374 | 1 | 0.023 | 2.19 | 2.19 |
| Xe2–Xe4 | 4.382 | 1 | 0.023 | 2.19 | 2.19 |
| Xe2–Xe4 | 4.388 | 1 | 0.023 | 2.19 | 2.19 |
| Xe3–Xe4 | 4.481 | 1 | 0.019 | 2.24 | 2.24 |
| Xe3–Xe5 | 4.488 | 1 | 0.019 | 2.24 | 2.24 |
| Xe3–Xe4 | 4.489 | 1 | 0.019 | 2.24 | 2.24 |
| Xe3–Xe5 | 4.489 | 1 | 0.019 | 2.24 | 2.24 |

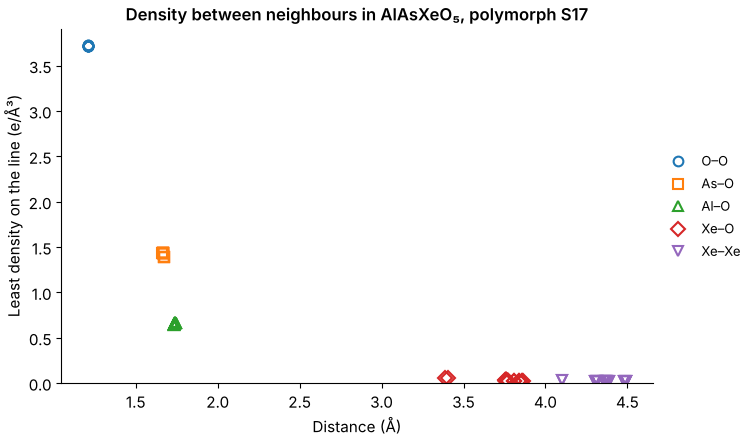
The least electron density on the straight line between each pair of neighbours, against their distance.

This is the density in e/Å³ along the densest contact of each pair of elements, against the share of the way from the first atom to the second.

| Share | O–O, 1.21 Å | As–O, 1.66 Å | Al–O, 1.74 Å | Xe–O, 3.39 Å | Xe–Xe, 4.10 Å |
| --- | --- | --- | --- | --- | --- |
| 0.15 | 15.2 | 75.5 | 27.7 | 10.7 | 4.28 |
| 0.20 | 7.19 | 36.1 | 12 | 2.74 | 1.38 |
| 0.25 | 5.58 | 15 | 4.9 | 1.25 | 0.716 |
| 0.30 | 4.91 | 6.22 | 2.07 | 0.729 | 0.369 |
| 0.35 | 4.4 | 2.96 | 1.03 | 0.423 | 0.183 |
| 0.40 | 4.03 | 1.82 | 0.706 | 0.237 | 0.0904 |
| 0.45 | 3.8 | 1.47 | 0.686 | 0.132 | 0.0496 |
| 0.50 | 3.72 | 1.46 | 0.823 | 0.0784 | 0.0383 |
| 0.55 | 3.8 | 1.64 | 1.08 | 0.0581 | 0.0496 |
| 0.60 | 4.03 | 1.97 | 1.5 | 0.0665 | 0.0904 |
| 0.65 | 4.4 | 2.47 | 2.09 | 0.115 | 0.183 |
| 0.70 | 4.91 | 3.18 | 2.94 | 0.242 | 0.369 |
| 0.75 | 5.59 | 4.14 | 4.11 | 0.545 | 0.716 |
| 0.80 | 7.2 | 5.3 | 5.55 | 1.29 | 1.38 |
| 0.85 | 15.2 | 7.25 | 7.51 | 2.95 | 4.28 |

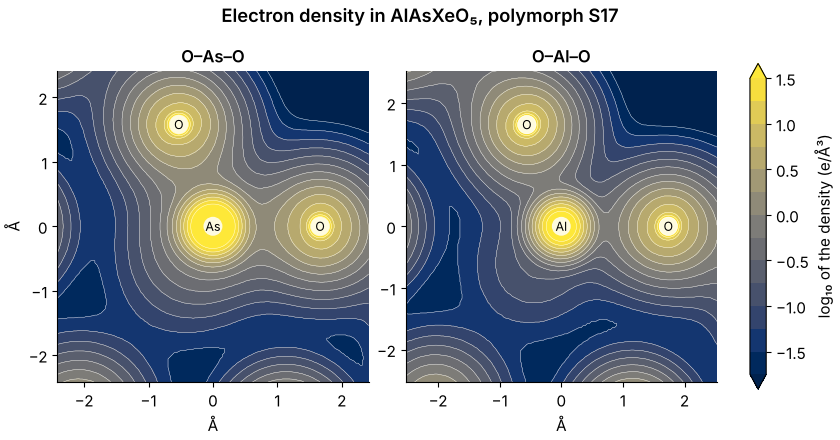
The density of all electrons in planes through O–As–O and O–Al–O, with contours a quarter of a decade apart. Atoms within 0.35 Å of a plane are labelled.

The electron localisation function, ELF, is near 1 where electrons pair, 0.5 in a uniform gas, and near 0 between closed shells. It was found from the smooth valence orbitals, as the mean of the two spins', on a grid of 36×60×160 points, so it is only qualitative near a nucleus, and means nothing inside the cores. These are its values along the same lines.

| Share | O–O | As–O | Al–O | Xe–O | Xe–Xe |
| --- | --- | --- | --- | --- | --- |
| 0.25 | 0.48 | 0.42 | 0.17 | 0.89 | 0.90 |
| 0.30 | 0.59 | 0.52 | 0.35 | 0.90 | 0.86 |
| 0.35 | 0.69 | 0.63 | 0.55 | 0.86 | 0.76 |
| 0.40 | 0.76 | 0.71 | 0.68 | 0.78 | 0.43 |
| 0.45 | 0.80 | 0.75 | 0.76 | 0.52 | 0.07 |
| 0.50 | 0.82 | 0.77 | 0.81 | 0.13 | 0.03 |
| 0.55 | 0.80 | 0.79 | 0.84 | 0.03 | 0.08 |
| 0.60 | 0.76 | 0.80 | 0.86 | 0.03 | 0.43 |
| 0.65 | 0.69 | 0.79 | 0.86 | 0.25 | 0.76 |
| 0.70 | 0.59 | 0.76 | 0.84 | 0.62 | 0.86 |
| 0.75 | 0.48 | 0.69 | 0.80 | 0.81 | 0.90 |

| Pair | Mean ELF where the density is least |
| --- | --- |
| O–O | 0.82 |
| As–O | 0.75 |
| Al–O | 0.72 |
| Xe–O | 0.01 |
| Xe–Xe | 0.01 |

Only the outer shell of Al counts in this ELF, which raises it beside that element even where a bond is ionic. A high value there doesn't show covalent bonding.

Its maxima above 0.6 that lie over 0.45 Å from every nucleus mark bonding pairs, lone pairs, or the closed outer shell of an anion or a cation. One this close to a heavy atom can lie inside its core. In a void with almost no density the function is unreliable. Those over 0.5 Å beyond the nearest atom's covalent radius aren't listed. This is the highest beside each site.

| Nearest site | ELF | Fractional position | Distance (Å) | Next nearest | Its distance (Å) |
| --- | --- | --- | --- | --- | --- |
| Xe1 | 0.90 | 0.639 0.483 0.706 | 0.94 | Xe6 | 3.25 |
| Xe6 | 0.90 | 0.639 0.533 0.800 | 0.95 | Xe1 | 3.24 |
| Xe4 | 0.90 | 0.694 0.033 0.900 | 0.97 | O5 | 3.23 |
| Xe8 | 0.90 | 0.278 0.617 0.250 | 0.96 | O18 | 3.05 |
| Xe7 | 0.90 | 0.778 0.117 0.250 | 0.96 | O38 | 3.05 |
| Xe2 | 0.90 | 0.139 0.650 0.756 | 0.94 | Xe6 | 3.71 |
| Xe5 | 0.90 | 0.694 0.967 0.644 | 0.95 | O8 | 3.22 |
| Xe3 | 0.90 | 0.250 0.133 0.756 | 0.95 | Xe4 | 3.72 |
| O22 | 0.90 | 0.333 0.567 0.025 | 0.58 | O20 | 1.59 |
| O20 | 0.90 | 0.333 0.583 0.100 | 0.60 | O22 | 1.64 |
| O2 | 0.90 | 0.833 0.067 0.025 | 0.57 | O40 | 1.59 |
| O40 | 0.90 | 0.833 0.083 0.100 | 0.61 | O2 | 1.65 |
| O10 | 0.90 | 0.000 0.367 0.481 | 0.57 | O32 | 1.56 |
| O32 | 0.90 | 0.917 0.233 0.406 | 0.61 | O10 | 1.67 |
| O30 | 0.90 | 0.444 0.767 0.481 | 0.57 | O12 | 1.56 |
| O12 | 0.90 | 0.417 0.733 0.406 | 0.61 | O30 | 1.68 |
| O15 | 0.88 | 0.667 0.983 0.331 | 0.60 | As4 | 1.93 |
| O35 | 0.88 | 0.167 0.483 0.331 | 0.61 | As8 | 1.93 |
| O27 | 0.88 | 0.778 0.617 0.562 | 0.60 | As5 | 1.92 |
| O7 | 0.88 | 0.278 0.117 0.562 | 0.61 | As1 | 1.93 |
| O8 | 0.88 | 0.750 0.100 0.562 | 0.61 | As1 | 1.92 |
| O28 | 0.88 | 0.250 0.600 0.562 | 0.61 | As5 | 1.92 |
| O29 | 0.88 | 0.028 0.850 0.562 | 0.60 | As5 | 1.95 |
| O16 | 0.88 | 0.917 0.750 0.331 | 0.62 | As4 | 1.92 |
| O34 | 0.88 | 0.639 0.483 0.331 | 0.61 | As8 | 1.89 |
| O14 | 0.88 | 0.139 0.983 0.331 | 0.61 | As4 | 1.89 |
| O36 | 0.88 | 0.417 0.250 0.331 | 0.62 | As8 | 1.92 |
| O24 | 0.88 | 0.944 0.800 0.944 | 0.63 | As6 | 1.93 |
| O18 | 0.88 | 0.083 0.433 0.175 | 0.59 | As3 | 1.91 |
| O17 | 0.88 | 0.583 0.433 0.175 | 0.59 | As3 | 1.89 |
| O38 | 0.88 | 0.583 0.933 0.175 | 0.60 | As7 | 1.92 |
| O37 | 0.88 | 0.083 0.933 0.175 | 0.59 | As7 | 1.89 |
| O4 | 0.88 | 0.444 0.300 0.944 | 0.64 | As2 | 1.93 |
| O5 | 0.88 | 0.972 0.300 0.944 | 0.63 | As2 | 1.98 |
| O39 | 0.88 | 0.333 0.150 0.175 | 0.59 | As7 | 1.86 |
| O25 | 0.88 | 0.472 0.800 0.944 | 0.64 | As6 | 1.98 |
| O19 | 0.88 | 0.833 0.650 0.175 | 0.59 | As3 | 1.86 |
| O6 | 0.88 | 0.222 0.050 0.944 | 0.64 | As2 | 2.01 |
| O9 | 0.88 | 0.528 0.350 0.562 | 0.64 | As1 | 1.96 |
| O26 | 0.88 | 0.667 0.567 0.950 | 0.60 | As6 | 1.85 |
| O1 | 0.86 | 0.444 0.067 0.444 | 0.60 | Al4 | 1.73 |
| O11 | 0.86 | 0.861 0.467 0.056 | 0.60 | Al2 | 1.67 |

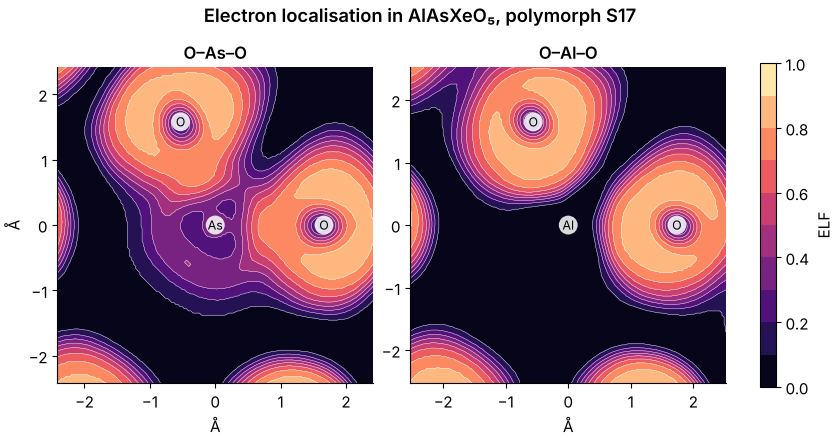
The electron localisation function of the valence electrons in planes through O–As–O and O–Al–O. Atoms within 0.35 Å of a plane are labelled, and values inside their cores mean nothing. Any specks or ragged edges where the density is low are numerical noise.

VASP averages an electron's electrostatic energy in the smooth density over a small sphere round each nucleus. Between atoms of one element, a lower energy tends to bind the core electrons more tightly. It isn't a core level, which also feels exchange and correlation, and the true shape of the atom's own shells inside its sphere. So calculated core levels can split by more or less. These are VASP's values in eV, with the atoms in order of atomic number.

```
 average (electrostatic) potential at core
       1-124.5668       2-128.0654       3-124.5786       4-124.4815       5-124.4817
       6-124.4852       7-124.4759       8-124.4772       9-124.4576      10-128.0584
      11-124.5700      12-128.0636      13-124.5717      14-124.4721      15-124.4735
      16-124.4758      17-124.4789      18-124.4797      19-124.4869      20-128.0589
      21-124.5754      22-128.0589      23-124.5660      24-124.4812      25-124.4788
      26-124.4588      27-124.4816      28-124.4798      29-124.4822      30-128.0633
      31-124.5729      32-128.0583      33-124.5702      34-124.4767      35-124.4764
      36-124.4868      37-124.4729      38-124.4731      39-124.4755      40-128.0656
      41 -82.3885      42 -82.3739      43 -82.3894      44 -82.3790      45 -82.3759
      46 -82.3930      47 -82.3783      48 -82.3866      49 -43.8021      50 -43.8163
      51 -43.8131      52 -43.8085      53 -43.8142      54 -43.8061      55 -43.8088
      56 -43.8115      57 -60.3016      58 -60.2956      59 -60.3056      60 -60.2911
      61 -60.2876      62 -60.2991      63 -60.2576      64 -60.2573
```

| Site | Energy at the core (eV) | Below the element's mean (eV) | Madelung potential of the Bader charges (V) | Of the nominal charges (V) |
| --- | --- | --- | --- | --- |
| Al1 | -82.388 | +0.01 | -26.67 | -47.51 |
| Al2 | -82.374 | -0.01 | -26.73 | -48.02 |
| Al3 | -82.389 | +0.01 | -26.68 | -71.19 |
| Al4 | -82.379 | 0.00 | -26.71 | -71.12 |
| Al5 | -82.376 | -0.01 | -26.73 | -47.62 |
| Al6 | -82.393 | +0.01 | -26.67 | -47.62 |
| Al7 | -82.378 | 0.00 | -26.71 | -71.24 |
| Al8 | -82.387 | 0.00 | -26.69 | -71.06 |
| As1 | -43.802 | -0.01 | -31.86 | -64.24 |
| As2 | -43.816 | +0.01 | -31.77 | -64.08 |
| As3 | -43.813 | 0.00 | -31.81 | -87.98 |
| As4 | -43.809 | 0.00 | -31.81 | -87.82 |
| As5 | -43.814 | 0.00 | -31.78 | -63.75 |
| As6 | -43.806 | 0.00 | -31.86 | -64.29 |
| As7 | -43.809 | 0.00 | -31.80 | -87.93 |
| As8 | -43.812 | 0.00 | -31.82 | -87.85 |
| Xe1 | -60.302 | +0.01 | -2.96 | +33.31 |
| Xe2 | -60.296 | +0.01 | – | +45.15 |
| Xe3 | -60.306 | +0.02 | – | +44.49 |
| Xe4 | -60.291 | 0.00 | -2.90 | +25.69 |
| Xe5 | -60.288 | 0.00 | -2.90 | +25.67 |
| Xe6 | -60.299 | +0.01 | -2.95 | +33.44 |
| Xe7 | -60.258 | -0.03 | -2.93 | -45.53 |
| Xe8 | -60.257 | -0.03 | -2.93 | -45.53 |
| O1 | -124.567 | -0.65 | +24.38 | +1.36 |
| O2 | -128.065 | +2.85 | +2.51 | -22.28 |
| O3 | -124.579 | -0.63 | +24.36 | +1.33 |
| O4 | -124.481 | -0.73 | +21.29 | +27.56 |
| O5 | -124.482 | -0.73 | +21.29 | +27.56 |
| O6 | -124.485 | -0.73 | +21.36 | +28.02 |
| O7 | -124.476 | -0.74 | +21.30 | +27.70 |
| O8 | -124.477 | -0.74 | +21.29 | +27.75 |
| O9 | -124.458 | -0.76 | +21.46 | +27.26 |
| O10 | -128.058 | +2.85 | +2.46 | -22.73 |
| O11 | -124.570 | -0.64 | +24.38 | +0.59 |
| O12 | -128.064 | +2.85 | +2.46 | -30.52 |
| O13 | -124.572 | -0.64 | +24.35 | +0.87 |
| O14 | -124.472 | -0.74 | +21.34 | -4.07 |
| O15 | -124.474 | -0.74 | +21.33 | -4.06 |
| O16 | -124.476 | -0.74 | +21.36 | -4.04 |
| O17 | -124.479 | -0.73 | +21.34 | -4.18 |
| O18 | -124.480 | -0.73 | +21.33 | -4.17 |
| O19 | -124.487 | -0.73 | +21.40 | -4.20 |
| O20 | -128.059 | +2.85 | +2.49 | -30.93 |
| O21 | -124.575 | -0.64 | +24.36 | +1.55 |
| O22 | -128.059 | +2.85 | +2.46 | -22.97 |
| O23 | -124.566 | -0.65 | +24.38 | +1.23 |
| O24 | -124.481 | -0.73 | +21.28 | +27.78 |
| O25 | -124.479 | -0.73 | +21.32 | +27.64 |
| O26 | -124.459 | -0.75 | +21.47 | +26.99 |
| O27 | -124.482 | -0.73 | +21.29 | +28.03 |
| O28 | -124.480 | -0.73 | +21.30 | +27.95 |
| O29 | -124.482 | -0.73 | +21.35 | +28.28 |
| O30 | -128.063 | +2.85 | +2.50 | -22.09 |
| O31 | -124.573 | -0.64 | +24.34 | +0.74 |
| O32 | -128.058 | +2.85 | +2.49 | -30.75 |
| O33 | -124.570 | -0.64 | +24.38 | +0.81 |
| O34 | -124.477 | -0.74 | +21.34 | -4.07 |
| O35 | -124.476 | -0.74 | +21.35 | -4.07 |
| O36 | -124.487 | -0.73 | +21.39 | -4.09 |
| O37 | -124.473 | -0.74 | +21.32 | -4.17 |
| O38 | -124.473 | -0.74 | +21.34 | -4.17 |
| O39 | -124.475 | -0.74 | +21.37 | -4.14 |
| O40 | -128.066 | +2.85 | +2.46 | -30.67 |

The Madelung potentials are Ewald sums over point charges at the other nuclei. A higher one binds electrons more tightly, but it leaves out the atom's own charge and the shapes of its neighbours, so it need not follow small shifts. Their energy, E = ½ Σ qV, is -17.78 eV per atom with the Bader charges and -34.29 with the nominal ones.

## Thermal conductivity of the lattice of polymorph S17

The phonons here are calculated in the learned interatomic potential that was used for the structure search.

Phonons carry heat in two ways. Each mode travels as a particle until it is scattered, which gives κ = Σ c·v·v·τ/V from its heat capacity c, group velocity v and lifetime τ. Where branches lie closer together than their widths, heat also passes between them like a wave. That second part, the coherence, comes from the terms of the Green–Kubo formula that join two different branches at one wave vector, each weighted by a Lorentzian of their difference in frequency with the sum of their widths. It is negligible in simple crystals, but its share grows with temperature, and it can dominate in large or soft cells. Both need the modes' widths, and so the cubic part of the energy.

### Polymorph S17

The structure (64 atoms in the primitive cell) is at rest in the potential, and its harmonic constants come from a supercell of 2176 atoms.

#### How anharmonic it is

Six supercells were drawn at each temperature from the harmonic phonons' own distribution of displacements, with zero-point motion and without modes under 0.3 THz. The measure is the rms of the force that the harmonic constants miss, over the rms of the whole force. The test's supercell is smaller than the phonons', and has harmonic constants of its own. Perturbation theory is taken here to be rough where that passes 0.4.

| T (K) | All atoms | O | Al | As | Xe |
| --- | --- | --- | --- | --- | --- |
| 100 | 0.308 | 0.355 | 0.197 | 0.173 | 0.394 |
| 300 | 0.522 | 0.605 | 0.233 | 0.221 | 0.679 |
| 600 | 0.681 | 0.773 | 0.291 | 0.283 | 0.858 |

#### Third-order force constants

Each atom of the primitive cell was moved by ±0.03 Å along each axis, together with each atom within 5.74 Å of it, in a supercell of 256 atoms. That took 99,360 supercells. From the force F on a third atom, Φ = −[F(+,+) − F(+,−) − F(−,+) + F(−,−)]/(4h²), where h is the step. The constants were kept for the 66,820 ordered sets of three atoms, the first in the primitive cell, that all lie within that range of one another. They should not depend on the order of the three, and averaging over the orders changed them by 0.19%. They should also sum to zero over any one atom, since moving the whole crystal costs nothing. The cut-off breaks that rule slightly, and restoring it changed them by 0.22%.

#### Widths

A mode decays into two others, or merges with one, at a rate given by the golden rule, and its width is that rate over 2π. The sum runs over a mesh of 96 wave vectors, of which 50 are distinct, with tetrahedra for the conservation of energy. Natural isotopes add a width that doesn't depend on temperature. Widths here are full widths in THz, and a lifetime is τ = 1/(2π × width). These are the optical modes at Γ. The rule fails for a mode that is wider than its frequency, and overstates the isotopes' width in a flat branch. No separate long-range electric term is added to the phonons, so the splitting of longitudinal from transverse optical modes is missing at Γ and rough near it.

| Mode | THz | Width at 100 K | 300 K | 600 K | From isotopes | Lifetime at 300 K (ps) |
| --- | --- | --- | --- | --- | --- | --- |
| 4 | 0.20 | 0.0403 | 0.1220 | overdamped | 0.0000 | 1.30 |
| 5 | 0.27 | 0.0266 | 0.0803 | 0.1606 | 0.0000 | 1.98 |
| 6 | 0.35 | 0.0987 | 0.3001 | overdamped | 0.0000 | 0.530 |
| 7 | 0.36 | 0.0654 | 0.1987 | overdamped | 0.0000 | 0.801 |
| 8 | 0.45 | 0.1099 | 0.3320 | overdamped | 0.0001 | 0.479 |
| 9 | 0.50 | 0.1043 | 0.3148 | overdamped | 0.0001 | 0.505 |
| 10 | 0.51 | 0.1428 | 0.4308 | overdamped | 0.0001 | 0.369 |
| 11 | 0.52 | 0.1272 | 0.3832 | overdamped | 0.0001 | 0.415 |
| 12 | 0.59 | 0.0934 | 0.2815 | 0.5631 | 0.0001 | 0.565 |
| 13 | 0.64 | 0.1128 | 0.3396 | overdamped | 0.0002 | 0.468 |
| 14 | 0.68 | 0.2464 | overdamped | overdamped | 0.0003 | overdamped |
| 15 | 0.75 | 0.0138 | 0.0419 | 0.0839 | 0.0016 | 3.66 |
| 16 | 0.76 | 0.3250 | overdamped | overdamped | 0.0003 | overdamped |
| 17 | 0.80 | 0.0149 | 0.0453 | 0.0907 | 0.0019 | 3.37 |
| 18 | 0.84 | 0.1397 | 0.4198 | overdamped | 0.0005 | 0.379 |
| 19 | 0.86 | 0.1198 | 0.3599 | 0.7198 | 0.0001 | 0.442 |
| 20 | 0.88 | 0.0093 | 0.0285 | 0.0571 | 0.0001 | 5.57 |
| 21 | 0.90 | 0.0982 | 0.2945 | 0.5890 | 0.0002 | 0.540 |
| 22 | 0.91 | 0.1805 | 0.5410 | overdamped | 0.0008 | 0.294 |
| 23 | 1.00 | 0.3671 | overdamped | overdamped | 0.0012 | overdamped |
| 24 | 1.02 | 0.2615 | 0.7833 | overdamped | 0.0004 | 0.203 |
| 25 | 1.05 | 0.0986 | 0.2955 | 0.5909 | 0.0004 | 0.538 |
| 26 | 1.11 | 0.1286 | 0.3851 | 0.7700 | 0.0013 | 0.412 |
| 27 | 1.12 | 0.2556 | 0.7640 | overdamped | 0.0010 | 0.208 |
| 28 | 1.14 | 0.0105 | 0.0320 | 0.0641 | 0.0385 | 2.26 |
| 29 | 1.17 | 0.1764 | 0.5782 | overdamped | 0.0000 | 0.275 |
| 30 | 1.18 | 0.1295 | 0.4287 | 0.8675 | 0.0000 | 0.371 |
| 31 | 1.29 | 0.0549 | 0.1651 | 0.3303 | 0.0003 | 0.962 |
| 32 | 1.31 | 0.0365 | 0.1235 | 0.2507 | 0.0000 | 1.29 |
| 33 | 1.31 | 0.0345 | 0.1167 | 0.2368 | 0.0000 | 1.36 |
| 34 | 1.53 | 0.1051 | 0.3137 | 0.6271 | 0.0008 | 0.506 |
| 35 | 1.72 | 0.1392 | 0.4744 | 0.9638 | 0.0000 | 0.336 |
| 36 | 1.73 | 0.1316 | 0.4501 | 0.9150 | 0.0000 | 0.354 |
| 37 | 2.20 | 0.0118 | 0.0459 | 0.0944 | 0.0005 | 3.43 |
| 38 | 2.20 | 0.0122 | 0.0474 | 0.0974 | 0.0005 | 3.33 |
| 39 | 2.27 | 0.0253 | 0.0910 | 0.1864 | 0.0000 | 1.75 |
| 40 | 2.27 | 0.0249 | 0.0897 | 0.1837 | 0.0000 | 1.77 |
| 41 | 2.33 | 0.0279 | 0.0928 | 0.1878 | 0.0002 | 1.71 |
| 42 | 2.34 | 0.0303 | 0.0994 | 0.2009 | 0.0002 | 1.60 |
| 43 | 2.55 | 0.0074 | 0.0277 | 0.0574 | 0.0000 | 5.74 |
| 44 | 2.55 | 0.0066 | 0.0256 | 0.0533 | 0.0000 | 6.21 |
| 45 | 2.56 | 0.0089 | 0.0327 | 0.0674 | 0.0000 | 4.87 |
| 46 | 2.56 | 0.0082 | 0.0307 | 0.0635 | 0.0000 | 5.19 |
| 47 | 2.73 | 0.0151 | 0.0511 | 0.1039 | 0.0000 | 3.11 |
| 48 | 2.74 | 0.0153 | 0.0517 | 0.1052 | 0.0000 | 3.08 |
| 49 | 3.05 | 0.0150 | 0.0575 | 0.1186 | 0.0002 | 2.76 |
| 50 | 3.05 | 0.0152 | 0.0582 | 0.1199 | 0.0002 | 2.73 |
| 51 | 3.28 | 0.0257 | 0.0808 | 0.1626 | 0.0008 | 1.95 |
| 52 | 3.28 | 0.0251 | 0.0790 | 0.1590 | 0.0009 | 1.99 |
| 53 | 3.38 | 0.0078 | 0.0267 | 0.0543 | 0.0003 | 5.89 |
| 54 | 3.38 | 0.0077 | 0.0264 | 0.0536 | 0.0003 | 5.95 |
| 55 | 3.39 | 0.0081 | 0.0277 | 0.0562 | 0.0003 | 5.70 |
| 56 | 3.39 | 0.0081 | 0.0278 | 0.0565 | 0.0003 | 5.67 |
| 57 | 3.59 | 0.0175 | 0.0671 | 0.1380 | 0.0033 | 2.26 |
| 58 | 3.59 | 0.0170 | 0.0649 | 0.1334 | 0.0051 | 2.27 |
| 59 | 3.60 | 0.0283 | 0.1176 | 0.2460 | 0.0006 | 1.35 |
| 60 | 3.61 | 0.0271 | 0.1117 | 0.2335 | 0.0034 | 1.38 |
| 61 | 3.64 | 0.0166 | 0.0650 | 0.1344 | 0.0023 | 2.36 |
| 62 | 3.64 | 0.0165 | 0.0647 | 0.1339 | 0.0030 | 2.35 |
| 63 | 3.67 | 0.0287 | 0.1021 | 0.2087 | 0.0016 | 1.54 |
| 64 | 3.67 | 0.0285 | 0.1007 | 0.2056 | 0.0015 | 1.56 |
| 65 | 3.74 | 0.0195 | 0.0722 | 0.1485 | 0.0007 | 2.18 |
| 66 | 3.74 | 0.0195 | 0.0728 | 0.1499 | 0.0006 | 2.17 |
| 67 | 3.76 | 0.0240 | 0.0998 | 0.2097 | 0.0002 | 1.59 |
| 68 | 3.77 | 0.0242 | 0.1016 | 0.2137 | 0.0002 | 1.56 |
| 69 | 3.87 | 0.0240 | 0.0987 | 0.2076 | 0.0002 | 1.61 |
| 70 | 3.87 | 0.0243 | 0.0996 | 0.2093 | 0.0002 | 1.59 |
| 71 | 4.16 | 0.0196 | 0.0783 | 0.1631 | 0.0002 | 2.03 |
| 72 | 4.17 | 0.0197 | 0.0781 | 0.1624 | 0.0002 | 2.03 |
| 73 | 4.27 | 0.0116 | 0.0411 | 0.0849 | 0.0001 | 3.86 |
| 74 | 4.28 | 0.0117 | 0.0419 | 0.0867 | 0.0001 | 3.79 |
| 75 | 4.40 | 0.0236 | 0.0818 | 0.1677 | 0.0002 | 1.94 |
| 76 | 4.40 | 0.0236 | 0.0816 | 0.1671 | 0.0002 | 1.95 |
| 77 | 4.72 | 0.0576 | 0.1885 | 0.3859 | 0.0003 | 0.843 |
| 78 | 4.72 | 0.0575 | 0.1884 | 0.3861 | 0.0003 | 0.843 |
| 79 | 5.86 | 0.1940 | 0.5780 | 1.1632 | 0.0001 | 0.275 |
| 80 | 5.86 | 0.1872 | 0.5594 | 1.1264 | 0.0001 | 0.284 |
| 81 | 5.90 | 0.1765 | 0.5293 | 1.0661 | 0.0004 | 0.300 |
| 82 | 5.90 | 0.1744 | 0.5224 | 1.0520 | 0.0004 | 0.304 |
| 83 | 5.94 | 0.1544 | 0.4409 | 0.8840 | 0.0001 | 0.361 |
| 84 | 5.94 | 0.1513 | 0.4324 | 0.8671 | 0.0001 | 0.368 |
| 85 | 6.01 | 0.0336 | 0.0963 | 0.1926 | 0.0000 | 1.65 |
| 86 | 6.02 | 0.0330 | 0.0944 | 0.1887 | 0.0000 | 1.69 |
| 87 | 6.64 | 0.0410 | 0.1408 | 0.2920 | 0.0001 | 1.13 |
| 88 | 6.64 | 0.0415 | 0.1415 | 0.2933 | 0.0001 | 1.12 |
| 89 | 7.33 | 0.1789 | 0.4836 | 0.9643 | 0.0001 | 0.329 |
| 90 | 7.35 | 0.2403 | 0.6343 | 1.2582 | 0.0001 | 0.251 |
| 91 | 7.63 | 0.1346 | 0.3613 | 0.7208 | 0.0000 | 0.441 |
| 92 | 7.67 | 0.1360 | 0.3634 | 0.7247 | 0.0000 | 0.438 |
| 93 | 8.46 | 0.0931 | 0.2986 | 0.6222 | 0.0000 | 0.533 |
| 94 | 8.46 | 0.0925 | 0.2948 | 0.6133 | 0.0000 | 0.540 |
| 95 | 8.54 | 0.0681 | 0.2368 | 0.4999 | 0.0002 | 0.672 |
| 96 | 8.54 | 0.0670 | 0.2388 | 0.5072 | 0.0002 | 0.666 |
| 97 | 9.38 | 0.0266 | 0.0922 | 0.1965 | 0.0003 | 1.72 |
| 98 | 9.40 | 0.0368 | 0.1163 | 0.2428 | 0.0002 | 1.37 |
| 99 | 9.42 | 0.0604 | 0.1795 | 0.3670 | 0.0005 | 0.884 |
| 100 | 9.42 | 0.0565 | 0.1685 | 0.3450 | 0.0005 | 0.942 |
| 101 | 9.43 | 0.0646 | 0.1980 | 0.4044 | 0.0012 | 0.799 |
| 102 | 9.44 | 0.0659 | 0.2028 | 0.4144 | 0.0013 | 0.780 |
| 103 | 9.79 | 0.0452 | 0.1541 | 0.3211 | 0.0002 | 1.03 |
| 104 | 9.79 | 0.0479 | 0.1602 | 0.3319 | 0.0002 | 0.993 |
| 105 | 9.80 | 0.0274 | 0.1029 | 0.2203 | 0.0014 | 1.53 |
| 106 | 9.81 | 0.0244 | 0.0921 | 0.1975 | 0.0020 | 1.69 |
| 107 | 9.82 | 0.0277 | 0.1047 | 0.2250 | 0.0013 | 1.50 |
| 108 | 9.82 | 0.0291 | 0.1087 | 0.2332 | 0.0013 | 1.45 |
| 109 | 9.99 | 0.0324 | 0.1056 | 0.2183 | 0.0011 | 1.49 |
| 110 | 9.99 | 0.0320 | 0.1031 | 0.2126 | 0.0011 | 1.53 |
| 111 | 10.00 | 0.0363 | 0.1218 | 0.2526 | 0.0009 | 1.30 |
| 112 | 10.00 | 0.0359 | 0.1182 | 0.2439 | 0.0008 | 1.34 |
| 113 | 10.23 | 0.0519 | 0.1199 | 0.2327 | 0.0011 | 1.32 |
| 114 | 10.24 | 0.0529 | 0.1222 | 0.2370 | 0.0012 | 1.29 |
| 115 | 10.27 | 0.1155 | 0.2636 | 0.5110 | 0.0013 | 0.601 |
| 116 | 10.27 | 0.1129 | 0.2580 | 0.5001 | 0.0013 | 0.614 |
| 117 | 10.51 | 0.0614 | 0.1555 | 0.3084 | 0.0004 | 1.02 |
| 118 | 10.51 | 0.0616 | 0.1555 | 0.3084 | 0.0003 | 1.02 |
| 119 | 10.77 | 0.0925 | 0.2230 | 0.4427 | 0.0006 | 0.712 |
| 120 | 10.80 | 0.0914 | 0.2208 | 0.4394 | 0.0005 | 0.719 |
| 121 | 11.17 | 0.1141 | 0.2681 | 0.5278 | 0.0007 | 0.592 |
| 122 | 11.18 | 0.1136 | 0.2666 | 0.5244 | 0.0007 | 0.595 |
| 123 | 11.34 | 0.0384 | 0.1067 | 0.2180 | 0.0015 | 1.47 |
| 124 | 11.34 | 0.0396 | 0.1097 | 0.2240 | 0.0014 | 1.43 |
| 125 | 11.36 | 0.0398 | 0.1080 | 0.2193 | 0.0012 | 1.46 |
| 126 | 11.36 | 0.0393 | 0.1072 | 0.2178 | 0.0012 | 1.47 |
| 127 | 11.61 | 0.0186 | 0.0671 | 0.1441 | 0.0005 | 2.35 |
| 128 | 11.61 | 0.0190 | 0.0683 | 0.1465 | 0.0005 | 2.31 |
| 129 | 13.51 | 0.1134 | 0.3235 | 0.6679 | 0.0002 | 0.492 |
| 130 | 13.54 | 0.1115 | 0.3080 | 0.6318 | 0.0002 | 0.516 |
| 131 | 13.75 | 0.1803 | 0.4029 | 0.7909 | 0.0000 | 0.395 |
| 132 | 13.76 | 0.1973 | 0.4376 | 0.8573 | 0.0000 | 0.364 |
| 133 | 16.05 | 0.0909 | 0.2033 | 0.3987 | 0.0012 | 0.778 |
| 134 | 16.08 | 0.0972 | 0.2138 | 0.4193 | 0.0013 | 0.740 |
| 135 | 16.18 | 0.0597 | 0.1256 | 0.2412 | 0.0009 | 1.26 |
| 136 | 16.97 | 0.1082 | 0.2248 | 0.4330 | 0.0002 | 0.708 |
| 137 | 17.08 | 0.0982 | 0.2007 | 0.3853 | 0.0002 | 0.792 |
| 138 | 17.13 | 0.0826 | 0.1565 | 0.2932 | 0.0005 | 1.01 |
| 139 | 18.07 | 0.1260 | 0.2258 | 0.4203 | 0.0015 | 0.700 |
| 140 | 18.16 | 0.1311 | 0.2308 | 0.4273 | 0.0011 | 0.686 |
| 141 | 18.19 | 0.0786 | 0.1451 | 0.2733 | 0.0007 | 1.09 |
| 142 | 18.20 | 0.0750 | 0.1394 | 0.2631 | 0.0006 | 1.14 |
| 143 | 18.21 | 0.0731 | 0.1345 | 0.2548 | 0.0006 | 1.18 |
| 144 | 18.21 | 0.0845 | 0.1566 | 0.2952 | 0.0008 | 1.01 |
| 145 | 18.22 | 0.0903 | 0.1656 | 0.3106 | 0.0021 | 0.949 |
| 146 | 18.22 | 0.0670 | 0.1273 | 0.2450 | 0.0013 | 1.24 |
| 147 | 18.23 | 0.0793 | 0.1470 | 0.2766 | 0.0013 | 1.07 |
| 148 | 18.23 | 0.0800 | 0.1467 | 0.2759 | 0.0015 | 1.07 |
| 149 | 18.27 | 0.0701 | 0.1313 | 0.2563 | 0.0019 | 1.19 |
| 150 | 18.28 | 0.0724 | 0.1349 | 0.2621 | 0.0020 | 1.16 |
| 151 | 18.31 | 0.0669 | 0.1296 | 0.2559 | 0.0016 | 1.21 |
| 152 | 18.31 | 0.0682 | 0.1312 | 0.2582 | 0.0016 | 1.20 |
| 153 | 18.36 | 0.1068 | 0.1891 | 0.3584 | 0.0019 | 0.833 |
| 154 | 18.38 | 0.1082 | 0.1918 | 0.3634 | 0.0017 | 0.822 |
| 155 | 19.55 | 0.0878 | 0.1742 | 0.3509 | 0.0000 | 0.914 |
| 156 | 19.56 | 0.0872 | 0.1734 | 0.3500 | 0.0000 | 0.918 |
| 157 | 29.10 | 0.0762 | 0.1479 | 0.2787 | 0.0129 | 0.990 |
| 158 | 29.11 | 0.0738 | 0.1451 | 0.2743 | 0.0233 | 0.945 |
| 159 | 29.12 | 0.0752 | 0.1498 | 0.2844 | 0.2693 | 0.380 |
| 160 | 29.12 | 0.0768 | 0.1493 | 0.2817 | 0.2730 | 0.377 |
| 161 | 29.13 | 0.0774 | 0.1670 | 0.3235 | 0.0251 | 0.829 |
| 162 | 29.13 | 0.0770 | 0.1631 | 0.3148 | 0.0273 | 0.836 |
| 163 | 29.14 | 0.0873 | 0.1653 | 0.3096 | 0.1838 | 0.456 |
| 164 | 29.14 | 0.0827 | 0.1588 | 0.2985 | 0.1907 | 0.455 |
| 165 | 29.16 | 0.0786 | 0.1523 | 0.2869 | 0.1206 | 0.583 |
| 166 | 29.16 | 0.0785 | 0.1521 | 0.2865 | 0.1238 | 0.577 |
| 167 | 29.23 | 0.0718 | 0.1485 | 0.2841 | 0.0214 | 0.937 |
| 168 | 29.23 | 0.0677 | 0.1423 | 0.2736 | 0.0220 | 0.969 |
| 169 | 29.88 | 0.0639 | 0.1339 | 0.2552 | 0.0108 | 1.10 |
| 170 | 29.88 | 0.0633 | 0.1329 | 0.2534 | 0.0104 | 1.11 |
| 171 | 30.09 | 0.0706 | 0.1439 | 0.2720 | 0.0256 | 0.939 |
| 172 | 30.09 | 0.0699 | 0.1435 | 0.2717 | 0.0256 | 0.941 |
| 173 | 30.24 | 0.0440 | 0.1026 | 0.1995 | 0.0001 | 1.55 |
| 174 | 30.24 | 0.0438 | 0.1022 | 0.1986 | 0.0001 | 1.56 |
| 175 | 31.62 | 0.0877 | 0.1600 | 0.2864 | 0.0112 | 0.930 |
| 176 | 31.64 | 0.0753 | 0.1394 | 0.2504 | 0.0228 | 0.981 |
| 177 | 31.66 | 0.0408 | 0.0824 | 0.1514 | 0.0208 | 1.54 |
| 178 | 31.66 | 0.0600 | 0.1139 | 0.2061 | 0.0258 | 1.14 |
| 179 | 31.76 | 0.0807 | 0.1491 | 0.2677 | 0.0268 | 0.905 |
| 180 | 31.77 | 0.0780 | 0.1476 | 0.2668 | 0.0330 | 0.881 |
| 181 | 32.01 | 0.1039 | 0.1901 | 0.3395 | 0.0241 | 0.743 |
| 182 | 32.04 | 0.0914 | 0.1699 | 0.3045 | 0.0132 | 0.869 |
| 183 | 32.38 | 0.0492 | 0.1029 | 0.1900 | 0.0108 | 1.40 |
| 184 | 32.40 | 0.0577 | 0.1247 | 0.2322 | 0.0113 | 1.17 |
| 185 | 32.87 | 0.0816 | 0.1509 | 0.2696 | 0.0168 | 0.949 |
| 186 | 32.88 | 0.0897 | 0.1673 | 0.2993 | 0.0211 | 0.845 |
| 187 | 33.39 | 0.0607 | 0.0929 | 0.1566 | 0.0111 | 1.53 |
| 188 | 34.27 | 0.3544 | 0.5599 | 0.9489 | 0.0000 | 0.284 |
| 189 | 47.41 | 0.0001 | 0.0001 | 0.0001 | the rule fails | none |
| 190 | 47.41 | 0.0001 | 0.0001 | 0.0002 | the rule fails | none |
| 191 | 47.51 | 0.0001 | 0.0002 | 0.0003 | the rule fails | none |
| 192 | 47.51 | 0.0001 | 0.0002 | 0.0003 | the rule fails | none |

Over the whole mesh at 300 K, with the branches numbered by frequency and the means weighted by heat capacity:

| Branch | Mean THz | Heat capacity (kJ/(m³ K)) | Mean speed (km/s) | Mean width (THz) | Particle conductivity (mW/(m K)) |
| --- | --- | --- | --- | --- | --- |
| 1 | 0.15 | 4.2 | 0.349 | 0.1250 | 0.4 |
| 2 | 0.22 | 7.4 | 0.423 | 0.1953 | 1.3 |
| 3 | 0.34 | 10.3 | 0.338 | 0.2337 | 0.4 |
| 4 | 0.43 | 10.4 | 0.371 | 0.3294 | 0.8 |
| 5 | 0.51 | 10.4 | 0.245 | 0.3618 | 0.2 |
| 6 | 0.56 | 10.4 | 0.220 | 0.4708 | 0.4 |
| 7 | 0.61 | 10.4 | 0.336 | 0.4490 | 0.3 |
| 8 | 0.66 | 10.4 | 0.252 | 0.5101 | 0.2 |
| 9 | 0.69 | 10.4 | 0.284 | 0.4628 | 0.3 |
| 10 | 0.73 | 10.4 | 0.159 | 0.3144 | 0.2 |
| 11 | 0.74 | 10.4 | 0.157 | 0.1584 | 0.5 |
| 12 | 0.76 | 10.4 | 0.143 | 0.3894 | 0.2 |
| 13 | 0.78 | 10.4 | 0.142 | 0.1320 | 0.2 |
| 14 | 0.79 | 10.4 | 0.046 | 0.1395 | 0.0 |
| 15 | 0.83 | 10.4 | 0.142 | 0.5681 | 0.1 |
| 16 | 0.89 | 10.4 | 0.125 | 0.7688 | 0.1 |
| 17 | 0.92 | 10.4 | 0.153 | 0.7713 | 0.1 |
| 18 | 0.97 | 10.4 | 0.216 | 0.6502 | 0.1 |
| 19 | 1.00 | 10.4 | 0.203 | 0.8618 | 0.9 |
| 20 | 1.04 | 10.4 | 0.219 | 0.5226 | 0.3 |
| 21 | 1.08 | 10.4 | 0.229 | 0.3769 | 0.5 |
| 22 | 1.10 | 10.4 | 0.170 | 0.3266 | 0.2 |
| 23 | 1.13 | 10.4 | 0.136 | 0.5234 | 0.1 |
| 24 | 1.30 | 10.4 | 0.751 | 0.3303 | 9.2 |
| 25 | 1.45 | 10.4 | 1.639 | 0.2498 | 23.6 |
| 26 | 1.51 | 10.4 | 1.600 | 0.2389 | 18.8 |
| 27 | 1.65 | 10.3 | 1.400 | 0.1441 | 22.3 |
| 28 | 1.73 | 10.3 | 1.157 | 0.1617 | 17.5 |
| 29 | 2.02 | 10.3 | 1.470 | 0.1080 | 30.6 |
| 30 | 2.05 | 10.3 | 1.417 | 0.1143 | 27.6 |
| 31 | 2.15 | 10.3 | 1.748 | 0.1315 | 34.0 |
| 32 | 2.17 | 10.3 | 1.836 | 0.1307 | 40.8 |
| 33 | 2.36 | 10.3 | 2.062 | 0.1046 | 40.8 |
| 34 | 2.38 | 10.3 | 1.963 | 0.1057 | 38.3 |
| 35 | 2.53 | 10.3 | 2.041 | 0.1180 | 44.8 |
| 36 | 2.55 | 10.3 | 1.925 | 0.1133 | 43.7 |
| 37 | 2.73 | 10.2 | 1.441 | 0.0843 | 22.4 |
| 38 | 2.74 | 10.2 | 1.612 | 0.0909 | 24.9 |
| 39 | 2.81 | 10.2 | 1.365 | 0.0903 | 16.5 |
| 40 | 2.82 | 10.2 | 1.319 | 0.0874 | 16.4 |
| 41 | 2.97 | 10.2 | 1.115 | 0.0892 | 12.8 |
| 42 | 2.98 | 10.2 | 1.129 | 0.0887 | 13.7 |
| 43 | 3.05 | 10.2 | 1.177 | 0.0818 | 15.0 |
| 44 | 3.06 | 10.2 | 1.204 | 0.0820 | 15.5 |
| 45 | 3.17 | 10.2 | 0.994 | 0.0714 | 12.7 |
| 46 | 3.17 | 10.2 | 1.012 | 0.0717 | 13.0 |
| 47 | 3.27 | 10.2 | 1.065 | 0.0993 | 9.2 |
| 48 | 3.28 | 10.2 | 1.180 | 0.1067 | 9.9 |
| 49 | 3.43 | 10.1 | 0.749 | 0.0912 | 8.4 |
| 50 | 3.44 | 10.1 | 0.658 | 0.0864 | 8.0 |
| 51 | 3.48 | 10.1 | 0.279 | 0.0888 | 1.0 |
| 52 | 3.48 | 10.1 | 0.291 | 0.0875 | 1.1 |
| 53 | 3.57 | 10.1 | 0.429 | 0.0839 | 2.9 |
| 54 | 3.57 | 10.1 | 0.430 | 0.0826 | 3.0 |
| 55 | 3.59 | 10.1 | 0.428 | 0.0953 | 2.1 |
| 56 | 3.60 | 10.1 | 0.450 | 0.0940 | 2.4 |
| 57 | 3.68 | 10.1 | 0.217 | 0.0887 | 0.6 |
| 58 | 3.68 | 10.1 | 0.205 | 0.0886 | 0.5 |
| 59 | 3.73 | 10.1 | 0.464 | 0.0912 | 2.8 |
| 60 | 3.73 | 10.1 | 0.486 | 0.0910 | 3.0 |
| 61 | 3.83 | 10.1 | 0.899 | 0.0889 | 7.3 |
| 62 | 3.84 | 10.1 | 0.890 | 0.0876 | 8.0 |
| 63 | 3.89 | 10.1 | 0.771 | 0.0897 | 7.0 |
| 64 | 3.90 | 10.1 | 0.785 | 0.0893 | 8.0 |
| 65 | 3.99 | 10.1 | 0.694 | 0.1058 | 3.6 |
| 66 | 4.00 | 10.1 | 0.713 | 0.1045 | 3.9 |
| 67 | 4.05 | 10.1 | 0.571 | 0.1006 | 2.4 |
| 68 | 4.05 | 10.0 | 0.555 | 0.0996 | 2.3 |
| 69 | 4.22 | 10.0 | 1.247 | 0.1172 | 9.6 |
| 70 | 4.22 | 10.0 | 1.173 | 0.1176 | 8.8 |
| 71 | 4.29 | 10.0 | 0.919 | 0.1081 | 5.5 |
| 72 | 4.30 | 10.0 | 0.955 | 0.1076 | 6.1 |
| 73 | 4.54 | 10.0 | 1.815 | 0.1412 | 18.4 |
| 74 | 4.55 | 10.0 | 1.731 | 0.1461 | 16.4 |
| 75 | 4.61 | 9.9 | 1.150 | 0.1524 | 8.0 |
| 76 | 4.62 | 9.9 | 1.193 | 0.1478 | 8.7 |
| 77 | 5.03 | 9.9 | 2.008 | 0.1529 | 21.8 |
| 78 | 5.04 | 9.9 | 2.007 | 0.1529 | 21.7 |
| 79 | 5.41 | 9.8 | 1.860 | 0.1715 | 17.7 |
| 80 | 5.42 | 9.8 | 1.864 | 0.1722 | 17.6 |
| 81 | 5.83 | 9.7 | 1.768 | 0.2602 | 10.1 |
| 82 | 5.84 | 9.7 | 1.752 | 0.2627 | 9.8 |
| 83 | 6.05 | 9.6 | 1.004 | 0.3452 | 4.1 |
| 84 | 6.06 | 9.6 | 1.008 | 0.3439 | 4.2 |
| 85 | 6.37 | 9.5 | 1.776 | 0.2911 | 10.7 |
| 86 | 6.38 | 9.5 | 1.744 | 0.2873 | 10.1 |
| 87 | 6.58 | 9.5 | 1.760 | 0.3017 | 7.7 |
| 88 | 6.59 | 9.5 | 1.856 | 0.2910 | 9.7 |
| 89 | 6.96 | 9.4 | 1.702 | 0.3458 | 7.0 |
| 90 | 6.97 | 9.4 | 1.693 | 0.3496 | 6.8 |
| 91 | 7.16 | 9.3 | 1.646 | 0.4639 | 3.6 |
| 92 | 7.17 | 9.3 | 1.645 | 0.4619 | 3.6 |
| 93 | 8.68 | 8.9 | 0.707 | 0.1942 | 1.7 |
| 94 | 8.70 | 8.9 | 0.670 | 0.1966 | 1.5 |
| 95 | 8.83 | 8.8 | 0.975 | 0.1889 | 3.0 |
| 96 | 8.84 | 8.8 | 1.035 | 0.1888 | 3.3 |
| 97 | 9.08 | 8.8 | 0.922 | 0.1783 | 2.8 |
| 98 | 9.10 | 8.7 | 0.918 | 0.1777 | 2.8 |
| 99 | 9.17 | 8.7 | 1.008 | 0.1716 | 4.0 |
| 100 | 9.18 | 8.7 | 1.031 | 0.1717 | 4.2 |
| 101 | 9.47 | 8.6 | 0.470 | 0.1478 | 1.0 |
| 102 | 9.49 | 8.6 | 0.449 | 0.1474 | 0.9 |
| 103 | 9.60 | 8.6 | 0.684 | 0.1410 | 2.3 |
| 104 | 9.61 | 8.6 | 0.674 | 0.1405 | 2.3 |
| 105 | 9.86 | 8.5 | 0.547 | 0.1531 | 1.3 |
| 106 | 9.87 | 8.5 | 0.562 | 0.1529 | 1.4 |
| 107 | 9.94 | 8.5 | 0.673 | 0.1501 | 1.8 |
| 108 | 9.95 | 8.5 | 0.671 | 0.1446 | 1.9 |
| 109 | 10.12 | 8.4 | 0.476 | 0.1849 | 0.9 |
| 110 | 10.14 | 8.4 | 0.541 | 0.1832 | 1.3 |
| 111 | 10.25 | 8.4 | 0.450 | 0.2271 | 0.8 |
| 112 | 10.26 | 8.4 | 0.440 | 0.2257 | 1.1 |
| 113 | 10.35 | 8.3 | 0.299 | 0.1998 | 0.4 |
| 114 | 10.36 | 8.3 | 0.361 | 0.1968 | 0.5 |
| 115 | 10.43 | 8.3 | 0.428 | 0.1806 | 0.7 |
| 116 | 10.44 | 8.3 | 0.454 | 0.1726 | 0.9 |
| 117 | 10.73 | 8.2 | 0.790 | 0.1316 | 5.8 |
| 118 | 10.77 | 8.2 | 0.711 | 0.1491 | 2.1 |
| 119 | 10.85 | 8.1 | 0.805 | 0.1461 | 3.6 |
| 120 | 10.92 | 8.1 | 0.876 | 0.1387 | 5.8 |
| 121 | 11.18 | 8.0 | 1.153 | 0.1667 | 4.6 |
| 122 | 11.18 | 8.0 | 1.111 | 0.1648 | 4.4 |
| 123 | 11.35 | 8.0 | 1.078 | 0.1442 | 5.4 |
| 124 | 11.37 | 8.0 | 1.310 | 0.1417 | 7.3 |
| 125 | 11.71 | 7.8 | 1.135 | 0.1362 | 4.9 |
| 126 | 11.78 | 7.8 | 1.270 | 0.1401 | 6.7 |
| 127 | 11.91 | 7.8 | 0.956 | 0.1400 | 3.6 |
| 128 | 11.93 | 7.8 | 1.039 | 0.1404 | 4.2 |
| 129 | 13.11 | 7.3 | 1.871 | 0.2851 | 7.5 |
| 130 | 13.13 | 7.3 | 1.874 | 0.2846 | 7.7 |
| 131 | 13.54 | 7.1 | 0.751 | 0.3537 | 1.0 |
| 132 | 13.55 | 7.1 | 0.756 | 0.3444 | 1.1 |
| 133 | 15.93 | 6.2 | 0.468 | 0.2412 | 0.4 |
| 134 | 16.02 | 6.2 | 0.430 | 0.2338 | 0.4 |
| 135 | 16.13 | 6.1 | 0.850 | 0.2133 | 3.4 |
| 136 | 16.28 | 6.1 | 1.071 | 0.1993 | 4.2 |
| 137 | 17.04 | 5.8 | 1.486 | 0.1988 | 4.0 |
| 138 | 17.07 | 5.8 | 1.478 | 0.1953 | 4.1 |
| 139 | 17.64 | 5.6 | 1.154 | 0.1941 | 3.3 |
| 140 | 17.68 | 5.6 | 1.186 | 0.1898 | 3.3 |
| 141 | 18.05 | 5.4 | 0.340 | 0.2046 | 0.4 |
| 142 | 18.06 | 5.4 | 0.351 | 0.2016 | 0.5 |
| 143 | 18.11 | 5.4 | 0.310 | 0.2082 | 0.2 |
| 144 | 18.13 | 5.4 | 0.325 | 0.2038 | 0.2 |
| 145 | 18.23 | 5.4 | 0.219 | 0.1655 | 0.1 |
| 146 | 18.24 | 5.4 | 0.143 | 0.1487 | 0.1 |
| 147 | 18.26 | 5.3 | 0.214 | 0.1577 | 0.1 |
| 148 | 18.28 | 5.3 | 0.192 | 0.1435 | 0.1 |
| 149 | 18.31 | 5.3 | 0.228 | 0.1579 | 0.1 |
| 150 | 18.33 | 5.3 | 0.367 | 0.1709 | 0.3 |
| 151 | 18.36 | 5.3 | 0.330 | 0.1694 | 0.2 |
| 152 | 18.38 | 5.3 | 0.311 | 0.1660 | 0.2 |
| 153 | 18.53 | 5.2 | 0.781 | 0.1936 | 1.1 |
| 154 | 18.56 | 5.2 | 0.761 | 0.2057 | 1.1 |
| 155 | 18.85 | 5.1 | 1.210 | 0.2090 | 2.3 |
| 156 | 18.90 | 5.1 | 1.138 | 0.2097 | 2.0 |
| 157 | 29.13 | 2.2 | 0.096 | 0.3227 | 0.0 |
| 158 | 29.13 | 2.2 | 0.090 | 0.3481 | 0.0 |
| 159 | 29.14 | 2.2 | 0.080 | 0.3459 | 0.0 |
| 160 | 29.15 | 2.2 | 0.073 | 0.3297 | 0.0 |
| 161 | 29.16 | 2.2 | 0.081 | 0.3354 | 0.0 |
| 162 | 29.17 | 2.2 | 0.087 | 0.3257 | 0.0 |
| 163 | 29.23 | 2.2 | 0.198 | 0.2328 | 0.0 |
| 164 | 29.24 | 2.2 | 0.193 | 0.2298 | 0.0 |
| 165 | 29.54 | 2.1 | 0.621 | 0.1595 | 0.4 |
| 166 | 29.55 | 2.1 | 0.631 | 0.1595 | 0.4 |
| 167 | 29.80 | 2.0 | 0.391 | 0.1534 | 0.1 |
| 168 | 29.81 | 2.0 | 0.401 | 0.1508 | 0.1 |
| 169 | 30.07 | 2.0 | 0.483 | 0.1737 | 1.3 |
| 170 | 30.08 | 2.0 | 0.181 | 0.1797 | 0.0 |
| 171 | 30.16 | 2.0 | 0.155 | 0.1706 | 0.0 |
| 172 | 30.18 | 2.0 | 0.119 | 0.1591 | 0.0 |
| 173 | 31.16 | 1.8 | 1.802 | 0.1405 | 3.9 |
| 174 | 31.37 | 1.8 | 2.089 | 0.1493 | 7.9 |
| 175 | 31.71 | 1.7 | 0.435 | 0.1878 | 0.1 |
| 176 | 31.73 | 1.7 | 0.376 | 0.1957 | 0.1 |
| 177 | 31.84 | 1.7 | 0.359 | 0.1913 | 0.1 |
| 178 | 31.85 | 1.7 | 0.344 | 0.1880 | 0.1 |
| 179 | 31.91 | 1.7 | 0.341 | 0.1903 | 0.1 |
| 180 | 31.92 | 1.7 | 0.355 | 0.1946 | 0.1 |
| 181 | 32.08 | 1.6 | 0.536 | 0.1634 | 0.2 |
| 182 | 32.10 | 1.6 | 0.581 | 0.1607 | 0.2 |
| 183 | 32.35 | 1.6 | 0.602 | 0.1334 | 0.3 |
| 184 | 32.37 | 1.6 | 0.591 | 0.1357 | 0.3 |
| 185 | 32.87 | 1.5 | 0.506 | 0.1812 | 0.1 |
| 186 | 32.91 | 1.5 | 0.688 | 0.1881 | 0.3 |
| 187 | 33.18 | 1.5 | 1.072 | 0.1541 | 1.1 |
| 188 | 33.36 | 1.4 | 1.361 | 0.1741 | 1.2 |
| 189 | 47.41 | 0.3 | 0.024 | the rule fails | 0.0 |
| 190 | 47.41 | 0.3 | 0.020 | the rule fails | 0.0 |
| 191 | 47.44 | 0.3 | 0.098 | the rule fails | 0.0 |
| 192 | 47.44 | 0.3 | 0.107 | the rule fails | 0.0 |

The heat capacity comes to 1.44 MJ/(m³ K), and the last column to 1.08 W/(m K). The mean mode moves at 0.88 km/s and has a width of 0.21 THz, against a mean spacing between branches of 47.51/192 = 0.25 THz. Weighted by the particle conductivity, the median speed is 2.66 km/s, the median lifetime 1.4 ps and the median mean free path 3.8 nm.

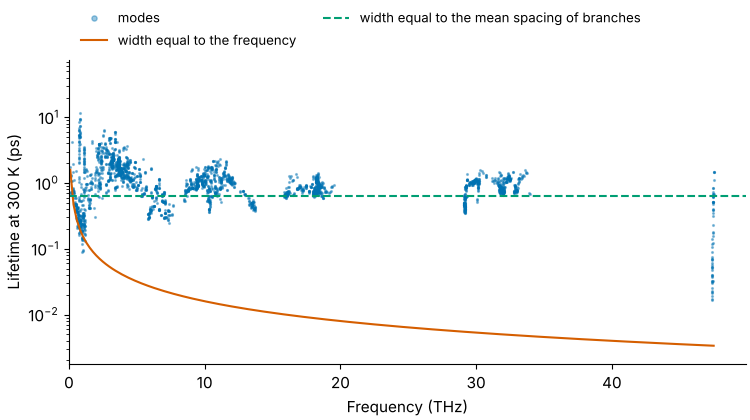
The lifetimes at 300 K of 2,500 modes of S17, picked at random from the mesh's distinct wave vectors. Modes below the dashed line overlap their neighbours, as do some above it where branches crowd. Below the solid line a mode would hardly oscillate, and 27 of those drawn lie there. The short lifetimes in flat branches from 47.4 THz up are probably artefacts of the rule for isotopes, which fails there.

#### The conductivity

Conductivities are in W/(m K). x, y and z are the Cartesian axes in which the conventional cell's unit vectors are a = (1.000, 0.000, 0.000), b = (0.000, 1.000, 0.020), c = (−0.108, −0.165, 0.980).

| T (K) | xx | yy | zz | yz | xz | xy | Mean as particles | Mean between branches | Mean in total | Width ÷ frequency, capped at 100%, mean by heat capacity |
| --- | --- | --- | --- | --- | --- | --- | --- | --- | --- | --- |
| 50 | 6.893 | 4.899 | 0.106 | 0.101 | −0.003 | 0.006 | 3.668 | 0.298 | 3.966 | 4.7% |
| 100 | 5.054 | 4.059 | 0.122 | 0.082 | 0.000 | −0.002 | 2.554 | 0.524 | 3.078 | 6.4% |
| 150 | 3.939 | 3.347 | 0.140 | 0.066 | 0.001 | −0.001 | 1.899 | 0.576 | 2.475 | 7.9% |
| 200 | 3.260 | 2.860 | 0.158 | 0.055 | 0.001 | 0.000 | 1.510 | 0.583 | 2.093 | 9.3% |
| 300 | 2.490 | 2.262 | 0.190 | 0.042 | 0.001 | 0.001 | 1.076 | 0.572 | 1.648 | 11.8% |
| 400 | 2.068 | 1.914 | 0.217 | 0.035 | 0.001 | 0.001 | 0.841 | 0.559 | 1.399 | 13.4% |
| 500 | 1.797 | 1.685 | 0.239 | 0.029 | 0.001 | 0.001 | 0.691 | 0.550 | 1.240 | 14.2% |
| 600 | 1.608 | 1.522 | 0.260 | 0.025 | 0.000 | 0.001 | 0.586 | 0.544 | 1.130 | 14.8% |
| 750 | 1.411 | 1.350 | 0.287 | 0.021 | 0.000 | 0.001 | 0.477 | 0.539 | 1.016 | 15.6% |
| 900 | 1.275 | 1.231 | 0.312 | 0.018 | 0.000 | 0.000 | 0.402 | 0.537 | 0.939 | 16.6% |

At 300 K the principal values are 0.189, 2.26 and 2.49, and the terms between branches give 35% of the mean. From 300 to 600 K the mean goes as T to the power −0.54, where particles with a classical heat capacity would give −1. The value at 50 K hangs on few modes, and is the least sure.

With the heat capacity C, the mean conductivity gives the diffusivity κ/C, which sets how fast a change of temperature spreads, and the effusivity √(κC), which sets how much heat a surface takes up.

| T (K) | κ (W/(m K)) | C (MJ/(m³ K)) | Diffusivity (mm²/s) | Effusivity (W √s/(m² K)) |
| --- | --- | --- | --- | --- |
| 100 | 3.08 | 0.837 | 3.68 | 1610 |
| 300 | 1.65 | 1.44 | 1.14 | 1540 |
| 600 | 1.13 | 1.76 | 0.640 | 1410 |

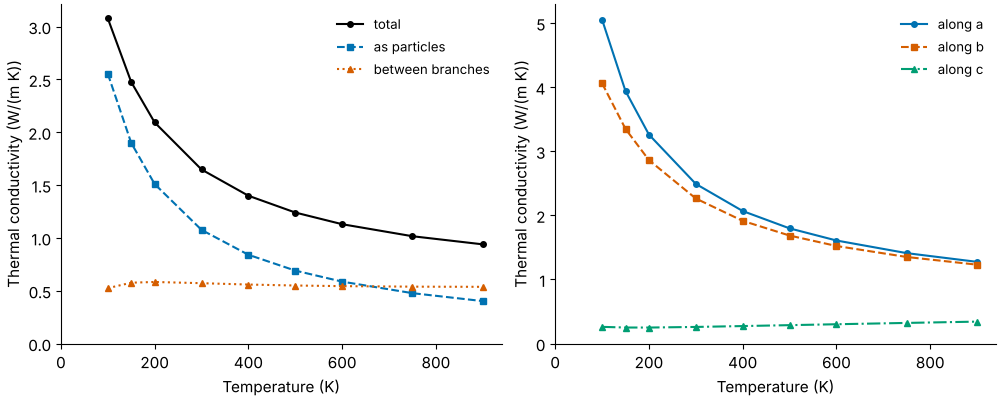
The lattice's thermal conductivity of S17, from the first run (on a mesh, with Lorentzian lines), as the mean over directions with its two parts (left), and in total along the conventional cell's axes (right).

#### Which phonons carry it

| Frequency (THz) | Particle conductivity at 300 K (mW/(m K)) |
| --- | --- |
| 0.00 to 2.38 | 303.3 |
| 2.38 to 4.75 | 433.9 |
| 4.75 to 7.13 | 164.9 |
| 7.13 to 9.50 | 29.1 |
| 9.50 to 11.88 | 69.4 |
| 11.88 to 14.26 | 24.6 |
| 14.26 to 16.63 | 7.2 |
| 16.63 to 19.01 | 23.1 |
| 19.01 to 21.38 | 1.8 |
| 21.38 to 23.76 | 0.0 |
| 23.76 to 26.14 | 0.0 |
| 26.14 to 28.51 | 0.0 |
| 28.51 to 30.89 | 10.6 |
| 30.89 to 33.26 | 6.0 |
| 33.26 to 35.64 | 2.0 |
| 35.64 to 38.02 | 0.0 |
| 38.02 to 40.39 | 0.0 |
| 40.39 to 42.77 | 0.0 |
| 42.77 to 45.14 | 0.0 |
| 45.14 to 47.52 | 0.0 |

| Mean free path up to (nm) | Share of the particle conductivity |
| --- | --- |
| 0.24 | 0.2% |
| 0.48 | 1.1% |
| 0.96 | 5.2% |
| 1.9 | 21.8% |
| 3.9 | 50.3% |
| 7.7 | 75.6% |
| 15 | 99.2% |

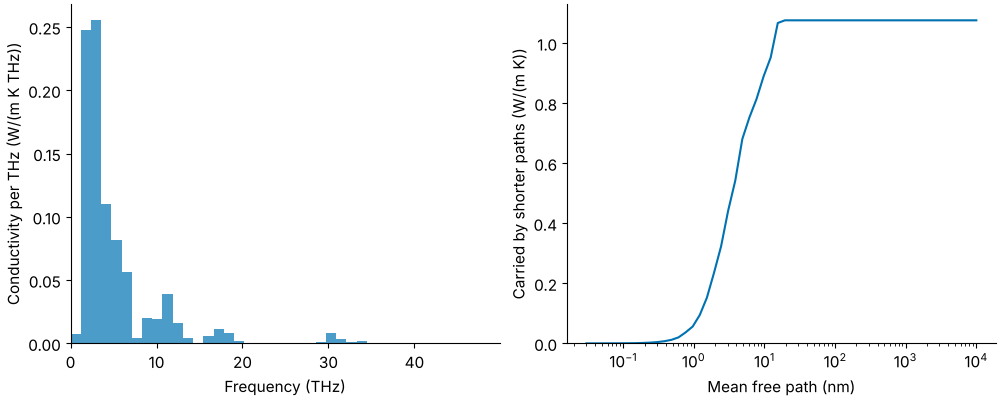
Which phonons of S17 carry the particle part of the conductivity at 300 K, by frequency (left) and accumulated over mean free path (right). Half of it comes from under 3.1 THz, and half from paths shorter than 3.8 nm.

Walls a distance L apart add a rate of about v/L to each mode. This is the mean conductivity with them, taking the terms between branches as unchanged, beside that of an isotopically pure crystal.

| T (K) | Large crystal | L = 10 nm | L = 30 nm | L = 100 nm | L = 1,000 nm | No isotopes |
| --- | --- | --- | --- | --- | --- | --- |
| 100 | 3.08 | 1.56 | 2.17 | 2.68 | 3.03 | 3.09 |
| 300 | 1.65 | 1.32 | 1.50 | 1.60 | 1.64 | 1.65 |
| 600 | 1.13 | 1.02 | 1.09 | 1.12 | 1.13 | 1.14 |

#### Convergence

At 300 K, as means over directions in W/(m K):

| Run | Wave vectors | Range of the constants (Å) | As particles | Between branches | Total |
| --- | --- | --- | --- | --- | --- |
| Main | 96 | 5.74 | 1.076 | 0.572 | 1.648 |
| Coarser mesh | 24 | 5.74 | 1.042 | 0.581 | 1.623 |
| Coarser mesh and shorter range | 24 | 4.69 | 1.209 | 0.603 | 1.812 |

The runs' differences give an error bar on the mean at 300 K. Where the finer mesh gives more, what a mesh misses is taken to go as its spacing.

| Source | Arithmetic | Change (W/(m K)) |
| --- | --- | --- |
| Mesh, carried on to an endless one | (1.648 − 1.623)/(∛(96/24) − 1) | 0.043 |
| Range of the constants | 1.812 − 1.623 | 0.189 |

The root of the sum of their squares is 0.194 W/(m K).

A finite mesh misses the longest sound waves, and relaxation times treat collisions that keep the crystal momentum as if they resisted the flow. Both tend to make the value too low, and leaving out four-phonon scattering and defects makes it too high.

### The polymorph's values

At 300 K the mean is 1.65 ± 0.19 W/(m K). That bar is the mean's alone, and covers the mesh and the range of the third-order constants, but those constants weren't tested against DFT for S17. It doesn't cover the harmonic supercell's size, four-phonon scattering, the shift of frequencies with temperature or defects, which may matter more.

At 300 K S17 conducts 2.49, 2.26 and 0.260 W/(m K) along its conventional axes a, b and c. Half of its particle part comes from mean free paths under 3.8 nm, and grains of 30 nm would bring the mean down to 1.50 W/(m K).

The formula for the coherence counts beating within one layer, chain or molecular unit as flow, even where no force joins that unit to the next. So it can overstate the conductivity across weak bonds, and with it the mean, which the bar doesn't cover. In S17 the modes' widths at 300 K average 12% of their frequencies, counting none as over 100%, and modes wider than their frequency hold 1.6% of the heat capacity. The theory takes the widths to be small, so the value is far rougher than its bar. For these phonons DFT's structure of S17 was relaxed afresh in the learned potential, which changed it by −0.3% in volume and up to 0.57 Å in an atom's place. The phonons are those of the result, which can differ from the search's structure too. With the force constants interpolated between the supercell's own wave vectors, S17 has imaginary modes down to 0.27i THz, which are left out of any sum that meets them. At q = (1/2, 0, 0) in the conventional cell's reciprocal axes, interpolation gives 0.27i THz, and a supercell that holds that wave vector gives 0.27i THz. So the potential has a weak instability there, and values that hang on the lowest modes are unsure. The potential has no spins, so magnetic order, its heat capacity and its coupling to the lattice are left out. In S17 52% of the rms force at 300 K isn't harmonic, so its values at that temperature and above are rough. No separate long-range electric term is added to the phonons, so the splitting of longitudinal from transverse optical modes is missing at Γ and rough near it. The values are for a perfect crystal, and assume that the phase survives at each temperature.

The terms between branches here have Lorentzian lines, which overstate the pairs of modes that lie far apart in frequency. A rough test took the modes as damped oscillators instead, with 16 wave vectors, a small supercell and the widths found before. At 300 K it lowers the mean conductivity of S17 by 2%, or 32% in the worst direction. So the values with Lorentzians are probably too high by about that much, which their bars don't cover.

Further known sources of error: the Lorentzian lines, which overstate the terms between branches.

## Powder patterns and thermal motion of polymorph S17

DFT here is VASP in r²SCAN+rVV10.

The phonons here are calculated in the learned interatomic potential that was used for the structure search.

A powder pattern is how a laboratory would recognise the phase. The lines' places follow from the cell by Bragg's law, λ = 2d sin θ, and their strengths from the structure factor F = Σ f·exp(−2π² g·U·g)·exp(2πi g·r), summed over the atoms. Here g is the reciprocal vector of length 1/d, r an atom's place, U its tensor of mean square displacements, and f its scattering strength. For X-rays f starts at the atomic number and falls with sin θ/λ, and for neutrons it's a fixed length, which doesn't grow with the atomic number. Both come from standard tables for neutral, natural atoms. The wavelength is set to λ = 1.5406 Å (copper Kα₁) throughout.

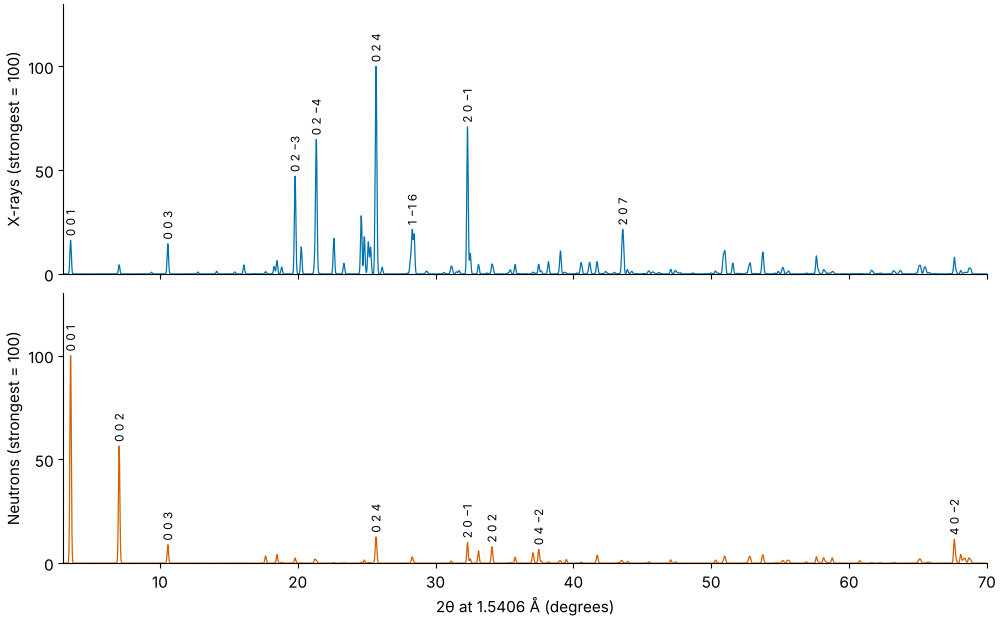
The calculated powder pattern of S17, for X-rays (top) and neutrons (bottom). Lines are given a full width of 0.12°, and some strong peaks are labelled, in the conventional cell of S17, by the reflection that adds the most at their top.

### Polymorph S17

DFT's static cell, in P1, has a = 5.536, b = 9.589 and c = 25.670 Å, with α = 100.6°, β = 96.2° and γ = 90.0°. No thermal expansion could be calculated for it, so that cell is used, and a warm sample's lines would shift.

#### Thermal motion

An atom of mass m has U = Σ E·e·e*/(m·ω²), averaged over the mesh's wave vectors and summed over the branches, where E is a mode's energy with its zero-point part and e the atom's part of its eigenvector. These come from the learned potential's harmonic phonons, on a mesh of 12×8×2. A finite mesh misses a little of the longest waves' motion. At 300 K the distinct sites have the following, in Å², with B = 8π²U for the mean.

| Element and Wyckoff letter | x | y | z | Least U | Middle | Greatest | Mean U | B |
| --- | --- | --- | --- | --- | --- | --- | --- | --- |
| O a | 0.4667 | 0.1288 | 0.4484 | 0.0148 | 0.0202 | 0.0208 | 0.0186 | 1.47 |
| O a | 0.7616 | 0.0964 | 0.0370 | 0.0373 | 0.0377 | 0.0527 | 0.0425 | 3.36 |
| O a | 0.2725 | 0.2744 | 0.0588 | 0.0151 | 0.0199 | 0.0203 | 0.0184 | 1.45 |
| O a | 0.4720 | 0.3112 | 0.9689 | 0.0079 | 0.0196 | 0.0289 | 0.0188 | 1.48 |
| O a | 0.9834 | 0.3109 | 0.9689 | 0.0077 | 0.0196 | 0.0292 | 0.0188 | 1.49 |
| O a | 0.2283 | 0.0665 | 0.9692 | 0.0079 | 0.0198 | 0.0284 | 0.0187 | 1.47 |
| O a | 0.2664 | 0.0954 | 0.5385 | 0.0078 | 0.0195 | 0.0284 | 0.0186 | 1.47 |
| O a | 0.7557 | 0.0954 | 0.5387 | 0.0076 | 0.0195 | 0.0286 | 0.0186 | 1.47 |
| O a | 0.5102 | 0.3386 | 0.5370 | 0.0077 | 0.0197 | 0.0310 | 0.0195 | 1.54 |
| O a | 0.9774 | 0.3097 | 0.4705 | 0.0380 | 0.0383 | 0.0524 | 0.0429 | 3.39 |
| O a | 0.7747 | 0.4399 | 0.0626 | 0.0151 | 0.0202 | 0.0208 | 0.0187 | 1.47 |
| O a | 0.4530 | 0.7857 | 0.4224 | 0.0370 | 0.0376 | 0.0525 | 0.0424 | 3.35 |
| O a | 0.9641 | 0.9643 | 0.4452 | 0.0149 | 0.0197 | 0.0202 | 0.0183 | 1.44 |
| O a | 0.1640 | 0.0009 | 0.3553 | 0.0075 | 0.0193 | 0.0240 | 0.0169 | 1.34 |
| O a | 0.6756 | 0.0008 | 0.3552 | 0.0072 | 0.0193 | 0.0243 | 0.0169 | 1.34 |
| O a | 0.9202 | 0.7566 | 0.3557 | 0.0074 | 0.0195 | 0.0242 | 0.0170 | 1.35 |
| O a | 0.5745 | 0.4051 | 0.1524 | 0.0075 | 0.0195 | 0.0240 | 0.0170 | 1.34 |
| O a | 0.0640 | 0.4050 | 0.1524 | 0.0073 | 0.0195 | 0.0242 | 0.0170 | 1.34 |
| O a | 0.8190 | 0.6492 | 0.1518 | 0.0074 | 0.0200 | 0.0241 | 0.0172 | 1.35 |
| O a | 0.2863 | 0.6202 | 0.0856 | 0.0377 | 0.0380 | 0.0525 | 0.0427 | 3.37 |
| O a | 0.9658 | 0.6318 | 0.4489 | 0.0149 | 0.0199 | 0.0203 | 0.0184 | 1.45 |
| O a | 0.2621 | 0.5966 | 0.0373 | 0.0380 | 0.0383 | 0.0525 | 0.0429 | 3.39 |
| O a | 0.7739 | 0.7773 | 0.0591 | 0.0150 | 0.0202 | 0.0208 | 0.0187 | 1.47 |
| O a | 0.9721 | 0.8106 | 0.9687 | 0.0078 | 0.0197 | 0.0284 | 0.0186 | 1.47 |
| O a | 0.4831 | 0.8105 | 0.9691 | 0.0076 | 0.0197 | 0.0286 | 0.0186 | 1.47 |
| O a | 0.7289 | 0.5672 | 0.9708 | 0.0077 | 0.0199 | 0.0311 | 0.0195 | 1.54 |
| O a | 0.7668 | 0.5951 | 0.5388 | 0.0079 | 0.0194 | 0.0289 | 0.0187 | 1.48 |
| O a | 0.2555 | 0.5950 | 0.5387 | 0.0077 | 0.0195 | 0.0291 | 0.0188 | 1.48 |
| O a | 0.0113 | 0.8395 | 0.5385 | 0.0079 | 0.0196 | 0.0284 | 0.0186 | 1.47 |
| O a | 0.4770 | 0.8095 | 0.4707 | 0.0373 | 0.0377 | 0.0525 | 0.0425 | 3.36 |
| O a | 0.2737 | 0.9415 | 0.0624 | 0.0151 | 0.0197 | 0.0202 | 0.0183 | 1.45 |
| O a | 0.9534 | 0.2858 | 0.4222 | 0.0377 | 0.0380 | 0.0524 | 0.0427 | 3.37 |
| O a | 0.4649 | 0.4657 | 0.4451 | 0.0150 | 0.0202 | 0.0208 | 0.0186 | 1.47 |
| O a | 0.6644 | 0.5010 | 0.3553 | 0.0075 | 0.0194 | 0.0240 | 0.0170 | 1.34 |
| O a | 0.1753 | 0.5011 | 0.3555 | 0.0073 | 0.0194 | 0.0243 | 0.0170 | 1.34 |
| O a | 0.4200 | 0.2568 | 0.3558 | 0.0074 | 0.0199 | 0.0241 | 0.0171 | 1.35 |
| O a | 0.0752 | 0.9052 | 0.1525 | 0.0075 | 0.0194 | 0.0241 | 0.0170 | 1.34 |
| O a | 0.5634 | 0.9051 | 0.1522 | 0.0072 | 0.0194 | 0.0243 | 0.0170 | 1.34 |
| O a | 0.3193 | 0.1493 | 0.1519 | 0.0074 | 0.0196 | 0.0242 | 0.0171 | 1.35 |
| O a | 0.7857 | 0.1202 | 0.0852 | 0.0370 | 0.0376 | 0.0527 | 0.0424 | 3.35 |
| Al a | 0.9990 | 0.9981 | 0.5144 | 0.0078 | 0.0081 | 0.0155 | 0.0105 | 0.83 |
| Al a | 0.7401 | 0.4073 | 0.9935 | 0.0078 | 0.0081 | 0.0157 | 0.0105 | 0.83 |
| Al a | 0.3071 | 0.3081 | 0.1280 | 0.0074 | 0.0077 | 0.0155 | 0.0102 | 0.81 |
| Al a | 0.4319 | 0.0976 | 0.3793 | 0.0074 | 0.0077 | 0.0154 | 0.0101 | 0.80 |
| Al a | 0.4990 | 0.4986 | 0.5143 | 0.0079 | 0.0081 | 0.0155 | 0.0105 | 0.83 |
| Al a | 0.2395 | 0.9078 | 0.9932 | 0.0078 | 0.0081 | 0.0156 | 0.0105 | 0.83 |
| Al a | 0.8075 | 0.8084 | 0.1282 | 0.0074 | 0.0077 | 0.0155 | 0.0102 | 0.80 |
| Al a | 0.9319 | 0.5980 | 0.3797 | 0.0074 | 0.0077 | 0.0154 | 0.0102 | 0.80 |
| As a | 0.4995 | 0.1641 | 0.5150 | 0.0074 | 0.0077 | 0.0146 | 0.0099 | 0.78 |
| As a | 0.2394 | 0.2410 | 0.9921 | 0.0075 | 0.0077 | 0.0148 | 0.0100 | 0.79 |
| As a | 0.8078 | 0.4746 | 0.1292 | 0.0071 | 0.0074 | 0.0148 | 0.0097 | 0.77 |
| As a | 0.9313 | 0.9310 | 0.3786 | 0.0071 | 0.0073 | 0.0146 | 0.0097 | 0.76 |
| As a | 0.9995 | 0.6651 | 0.5156 | 0.0075 | 0.0077 | 0.0146 | 0.0099 | 0.79 |
| As a | 0.7398 | 0.7418 | 0.9925 | 0.0074 | 0.0077 | 0.0147 | 0.0099 | 0.78 |
| As a | 0.3075 | 0.9749 | 0.1290 | 0.0071 | 0.0073 | 0.0148 | 0.0097 | 0.77 |
| As a | 0.4315 | 0.4313 | 0.3785 | 0.0071 | 0.0074 | 0.0147 | 0.0097 | 0.77 |
| Xe a | 0.5781 | 0.4366 | 0.6716 | 0.0451 | 0.1915 | 0.4855 | 0.2407 | 19.01 |
| Xe a | 0.1184 | 0.7461 | 0.7536 | 0.1565 | 0.2283 | 0.2694 | 0.2180 | 17.22 |
| Xe a | 0.1180 | 0.1956 | 0.7530 | 0.1563 | 0.2282 | 0.2704 | 0.2183 | 17.24 |
| Xe a | 0.6731 | 0.0144 | 0.8614 | 0.0847 | 0.1832 | 0.1953 | 0.1544 | 12.19 |
| Xe a | 0.5643 | 0.9043 | 0.6455 | 0.0856 | 0.1830 | 0.1952 | 0.1546 | 12.21 |
| Xe a | 0.6591 | 0.5143 | 0.8351 | 0.0452 | 0.1905 | 0.4870 | 0.2409 | 19.02 |
| Xe a | 0.8695 | 0.2030 | 0.2538 | 0.0440 | 0.0810 | 0.0819 | 0.0690 | 5.44 |
| Xe a | 0.3696 | 0.7030 | 0.2539 | 0.0440 | 0.0810 | 0.0819 | 0.0689 | 5.44 |

| T (K) | Mean U of O | Mean U of Al | Mean U of As | Mean U of Xe |
| --- | --- | --- | --- | --- |
| 0 | 0.0052 | 0.0021 | 0.0014 | 0.0057 |
| 100 | 0.0092 | 0.0043 | 0.0036 | 0.0571 |
| 200 | 0.0159 | 0.0072 | 0.0067 | 0.1138 |
| 300 | 0.0230 | 0.0103 | 0.0098 | 0.1706 |
| 400 | 0.0302 | 0.0135 | 0.0130 | 0.2274 |
| 600 | 0.0448 | 0.0200 | 0.0194 | 0.3411 |
| 900 | 0.0669 | 0.0298 | 0.0290 | 0.5115 |

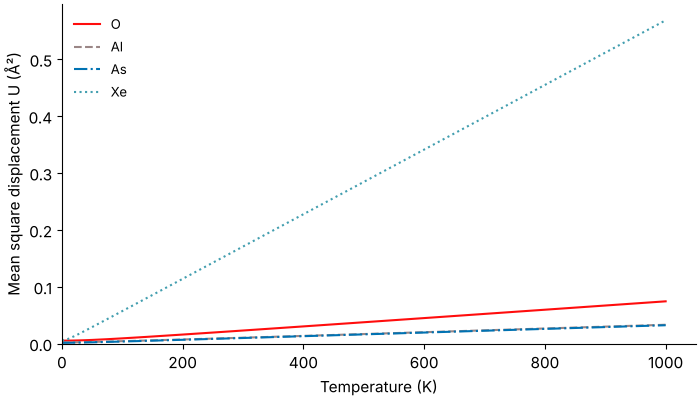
The harmonic mean square displacement along one direction in S17, averaged over directions and over each element's atoms. What remains at 0 K is zero-point motion.

#### The strongest X-ray line, worked through

For 0 2 4, d = 3.4702 Å, so 2θ = 25.65° and sin θ/λ = 0.1441 per Å. Each element's sum is over its atoms in the calculated cell of 64, and holds their phases and thermal factors.

| Element | f (electrons) | Sum, real part | Imaginary part |
| --- | --- | --- | --- |
| O | 6.57 | −8.036 | 4.317 |
| Al | 10.18 | 3.231 | −1.743 |
| As | 28.56 | −6.718 | 3.625 |
| Xe | 47.02 | −5.473 | 2.104 |

Adding f times each sum gives |F| = 515.3 electrons. The line's strength is |F|² times the number of equivalent reflections, 2, times the Lorentz and polarisation factor (1 + cos²2θ)/(sin²θ·cos θ) = 37.7. Neutrons have the same form without the factor 1 + cos²2θ.

#### Lines

From 2θ = 3.1° to 70°, 206 distinct reflections reach 1% of the strongest for X-rays or for neutrons. These are the 150 strongest. Reflections that overlap are listed apart.

| h k l | d (Å) | 2θ (°) | Equivalents | X-ray F (electrons) | X-ray strength (strongest = 100) | Neutron F (fm) | Neutron strength (strongest = 100) |
| --- | --- | --- | --- | --- | --- | --- | --- |
| 0 0 1 | 25.0788 | 3.52 | 2 | 40.8 | 35.2 | 82.7 | 100.0 |
| 0 0 2 | 12.5394 | 7.04 | 2 | 42.7 | 9.6 | 124.2 | 56.4 |
| 0 0 3 | 8.3596 | 10.57 | 2 | 116.4 | 31.5 | 73.7 | 8.9 |
| 0 0 4 | 6.2697 | 14.11 | 2 | 46.8 | 2.8 | 2.1 | 0.0 |
| 1 0 0 | 5.5024 | 16.09 | 2 | 68.9 | 4.7 | 6.6 | 0.0 |
| 1 0 −1 | 5.5020 | 16.10 | 2 | 69.1 | 4.7 | 6.6 | 0.0 |
| 0 0 5 | 5.0158 | 17.67 | 2 | 54.6 | 2.4 | 76.3 | 3.4 |
| 1 0 2 | 4.8474 | 18.29 | 2 | 71.6 | 3.9 | 6.9 | 0.0 |
| 1 0 −3 | 4.8459 | 18.29 | 2 | 71.5 | 3.9 | 6.9 | 0.0 |
| 1 −1 0 | 4.7943 | 18.49 | 2 | 95.7 | 6.8 | 52.7 | 1.5 |
| 1 1 −1 | 4.7939 | 18.49 | 2 | 95.3 | 6.8 | 52.5 | 1.5 |
| 1 −1 1 | 4.7082 | 18.83 | 2 | 60.7 | 2.6 | 4.1 | 0.0 |
| 1 1 −2 | 4.7072 | 18.84 | 2 | 61.4 | 2.7 | 3.9 | 0.0 |
| 0 2 1 | 4.4820 | 19.79 | 2 | 75.9 | 3.7 | 10.8 | 0.1 |
| 1 1 1 | 4.4802 | 19.80 | 2 | 215.8 | 30.1 | 40.1 | 0.8 |
| −1 1 2 | 4.4796 | 19.80 | 2 | 217.8 | 30.6 | 40.4 | 0.8 |
| 1 −1 2 | 4.4768 | 19.82 | 2 | 61.8 | 2.5 | 8.6 | 0.0 |
| 1 1 −3 | 4.4754 | 19.82 | 2 | 61.9 | 2.5 | 8.5 | 0.0 |
| 0 2 −3 | 4.4744 | 19.83 | 2 | 235.4 | 35.7 | 42.9 | 0.9 |
| 1 0 3 | 4.3814 | 20.25 | 2 | 151.4 | 14.1 | 14.7 | 0.1 |
| 1 0 −4 | 4.3798 | 20.26 | 2 | 151.6 | 14.2 | 14.8 | 0.1 |
| 0 0 6 | 4.1798 | 21.24 | 2 | 160.7 | 14.4 | 64.6 | 1.7 |
| 0 2 2 | 4.1635 | 21.32 | 2 | 95.1 | 5.0 | 14.6 | 0.1 |
| 1 1 2 | 4.1615 | 21.33 | 2 | 272.4 | 41.1 | 26.5 | 0.3 |
| −1 1 3 | 4.1606 | 21.34 | 2 | 270.9 | 40.6 | 26.2 | 0.3 |
| 0 2 −4 | 4.1544 | 21.37 | 2 | 328.4 | 59.5 | 31.6 | 0.4 |
| 1 0 4 | 3.9282 | 22.62 | 2 | 195.2 | 18.7 | 20.0 | 0.1 |
| 1 0 −5 | 3.9267 | 22.63 | 2 | 195.8 | 18.8 | 20.0 | 0.1 |
| 0 2 3 | 3.8132 | 23.31 | 2 | 64.0 | 1.9 | 3.0 | 0.0 |
| 1 −1 4 | 3.8067 | 23.35 | 2 | 64.5 | 1.9 | 14.1 | 0.1 |
| 1 1 −5 | 3.8053 | 23.36 | 2 | 66.5 | 2.0 | 14.6 | 0.1 |
| 0 2 −5 | 3.8038 | 23.37 | 2 | 108.8 | 5.4 | 7.1 | 0.0 |
| 1 −2 0 | 3.6153 | 24.60 | 2 | 192.2 | 15.2 | 19.7 | 0.1 |
| 1 2 −1 | 3.6150 | 24.61 | 2 | 192.1 | 15.2 | 19.6 | 0.1 |
| 1 −2 1 | 3.6144 | 24.61 | 2 | 193.2 | 15.3 | 19.7 | 0.1 |
| 1 2 −2 | 3.6139 | 24.61 | 2 | 193.3 | 15.4 | 19.7 | 0.1 |
| 0 0 7 | 3.5827 | 24.83 | 2 | 296.5 | 35.5 | 69.1 | 1.5 |
| 0 1 6 | 3.5825 | 24.83 | 2 | 73.5 | 2.2 | 8.1 | 0.0 |
| 0 1 −7 | 3.5762 | 24.88 | 2 | 68.8 | 1.9 | 7.8 | 0.0 |
| −1 2 1 | 3.5433 | 25.11 | 2 | 146.6 | 8.5 | 15.6 | 0.1 |
| 1 2 0 | 3.5432 | 25.11 | 2 | 146.4 | 8.4 | 15.7 | 0.1 |
| 1 −2 2 | 3.5408 | 25.13 | 2 | 147.6 | 8.6 | 15.7 | 0.1 |
| 1 2 −3 | 3.5401 | 25.14 | 2 | 148.0 | 8.6 | 15.8 | 0.1 |
| 1 0 5 | 3.5202 | 25.28 | 2 | 189.3 | 13.9 | 20.3 | 0.1 |
| 1 0 −6 | 3.5188 | 25.29 | 2 | 190.0 | 14.0 | 20.4 | 0.1 |
| 0 2 4 | 3.4702 | 25.65 | 2 | 515.3 | 100.0 | 119.2 | 4.1 |
| 1 1 4 | 3.4683 | 25.66 | 2 | 141.5 | 7.5 | 61.9 | 1.1 |
| −1 1 5 | 3.4674 | 25.67 | 2 | 142.0 | 7.6 | 62.1 | 1.1 |
| 1 −1 5 | 3.4641 | 25.70 | 2 | 357.4 | 47.9 | 103.5 | 3.1 |
| 1 1 −6 | 3.4628 | 25.71 | 2 | 357.9 | 48.0 | 103.7 | 3.1 |
| 0 2 −6 | 3.4614 | 25.72 | 2 | 324.3 | 39.4 | 81.3 | 1.9 |
| −1 2 2 | 3.4105 | 26.11 | 2 | 71.9 | 1.9 | 7.5 | 0.0 |
| 1 0 6 | 3.1659 | 28.16 | 2 | 138.2 | 5.9 | 15.0 | 0.1 |
| 1 0 −7 | 3.1647 | 28.17 | 2 | 138.9 | 6.0 | 15.1 | 0.1 |
| 0 1 7 | 3.1599 | 28.22 | 2 | 96.3 | 2.9 | 9.9 | 0.0 |
| 0 1 −8 | 3.1549 | 28.26 | 2 | 94.9 | 2.8 | 9.8 | 0.0 |
| 1 1 5 | 3.1529 | 28.28 | 2 | 155.5 | 7.4 | 48.0 | 0.5 |
| −1 1 6 | 3.1520 | 28.29 | 2 | 154.6 | 7.3 | 47.4 | 0.5 |
| 1 −1 6 | 3.1491 | 28.32 | 2 | 219.0 | 14.7 | 59.1 | 0.8 |
| 1 1 −7 | 3.1479 | 28.33 | 2 | 217.3 | 14.4 | 58.7 | 0.8 |
| 0 0 8 | 3.1349 | 28.45 | 2 | 361.0 | 39.4 | 44.1 | 0.5 |
| 0 2 −8 | 2.8664 | 31.18 | 2 | 95.2 | 2.3 | 17.0 | 0.1 |
| 0 1 8 | 2.8220 | 31.68 | 2 | 89.0 | 1.9 | 8.9 | 0.0 |
| 0 1 −9 | 2.8180 | 31.73 | 2 | 91.5 | 2.0 | 9.1 | 0.0 |
| 1 −3 1 | 2.7681 | 32.31 | 2 | 440.2 | 44.6 | 131.0 | 3.2 |
| 1 3 −2 | 2.7679 | 32.32 | 2 | 439.9 | 44.5 | 130.9 | 3.2 |
| 2 0 −1 | 2.7678 | 32.32 | 2 | 529.0 | 64.4 | 140.8 | 3.7 |
| 1 −3 0 | 2.7520 | 32.51 | 2 | 157.1 | 5.6 | 49.2 | 0.4 |
| 1 3 −1 | 2.7519 | 32.51 | 2 | 159.6 | 5.8 | 50.1 | 0.5 |
| 1 −3 2 | 2.7508 | 32.52 | 2 | 135.6 | 4.2 | 42.3 | 0.3 |
| 1 3 −3 | 2.7504 | 32.53 | 2 | 132.9 | 4.0 | 41.4 | 0.3 |
| −1 3 1 | 2.7042 | 33.10 | 2 | 103.8 | 2.4 | 76.4 | 1.0 |
| 1 3 0 | 2.7042 | 33.10 | 2 | 103.0 | 2.3 | 75.7 | 1.0 |
| 1 −3 3 | 2.7019 | 33.13 | 2 | 103.8 | 2.3 | 79.6 | 1.1 |
| 1 3 −4 | 2.7014 | 33.13 | 2 | 104.3 | 2.4 | 80.1 | 1.1 |
| 2 0 2 | 2.6278 | 34.09 | 2 | 100.9 | 2.1 | 93.1 | 1.5 |
| 2 0 −4 | 2.6272 | 34.10 | 2 | 99.3 | 2.0 | 92.1 | 1.4 |
| 0 2 −9 | 2.6207 | 34.19 | 2 | 117.4 | 2.8 | 32.9 | 0.2 |
| 0 0 10 | 2.5079 | 35.78 | 2 | 231.7 | 9.9 | 136.8 | 2.9 |
| 0 4 −2 | 2.3972 | 37.49 | 2 | 203.0 | 6.9 | 135.2 | 2.6 |
| 2 −2 0 | 2.3972 | 37.49 | 2 | 95.5 | 1.5 | 120.7 | 2.1 |
| 2 2 −2 | 2.3969 | 37.49 | 2 | 94.7 | 1.5 | 120.3 | 2.0 |
| 0 4 0 | 2.3557 | 38.17 | 2 | 206.4 | 6.8 | 8.6 | 0.0 |
| 2 −2 2 | 2.3541 | 38.20 | 2 | 132.2 | 2.8 | 14.3 | 0.0 |
| 2 2 −4 | 2.3536 | 38.21 | 2 | 134.0 | 2.9 | 14.1 | 0.0 |
| 0 4 1 | 2.3059 | 39.03 | 2 | 181.7 | 5.0 | 36.2 | 0.2 |
| 2 −2 3 | 2.3037 | 39.07 | 2 | 250.7 | 9.5 | 47.5 | 0.3 |
| 2 2 −5 | 2.3031 | 39.08 | 2 | 249.8 | 9.5 | 47.7 | 0.3 |
| 1 1 9 | 2.2236 | 40.54 | 2 | 175.1 | 4.3 | 9.2 | 0.0 |
| −1 1 10 | 2.2231 | 40.55 | 2 | 175.1 | 4.3 | 9.7 | 0.0 |
| 0 2 −11 | 2.2199 | 40.61 | 2 | 205.8 | 5.9 | 9.7 | 0.0 |
| 2 0 6 | 2.1907 | 41.17 | 2 | 155.2 | 3.3 | 1.9 | 0.0 |
| 2 0 −8 | 2.1899 | 41.19 | 2 | 158.0 | 3.4 | 1.9 | 0.0 |
| 1 −3 8 | 2.1883 | 41.22 | 2 | 127.9 | 2.2 | 7.1 | 0.0 |
| 1 3 −9 | 2.1878 | 41.23 | 2 | 129.0 | 2.2 | 7.1 | 0.0 |
| 2 2 3 | 2.1640 | 41.70 | 2 | 198.0 | 5.1 | 58.9 | 0.4 |
| −2 2 5 | 2.1636 | 41.71 | 2 | 198.8 | 5.2 | 59.2 | 0.4 |
| 0 4 −7 | 2.1607 | 41.77 | 2 | 169.3 | 3.8 | 62.2 | 0.4 |
| 1 3 6 | 2.0773 | 43.53 | 2 | 302.4 | 10.9 | 24.8 | 0.1 |
| −1 3 7 | 2.0770 | 43.54 | 2 | 301.7 | 10.9 | 24.6 | 0.1 |
| 2 0 7 | 2.0752 | 43.58 | 2 | 285.9 | 9.7 | 26.0 | 0.1 |
| 2 0 −9 | 2.0744 | 43.60 | 2 | 285.2 | 9.7 | 26.0 | 0.1 |
| 1 −3 9 | 2.0729 | 43.63 | 2 | 304.1 | 11.0 | 26.0 | 0.1 |
| 1 3 −10 | 2.0724 | 43.64 | 2 | 303.9 | 11.0 | 26.5 | 0.1 |
| 0 0 13 | 1.9291 | 47.07 | 2 | 220.6 | 4.9 | 128.4 | 1.6 |
| 0 2 11 | 1.9176 | 47.37 | 2 | 157.6 | 2.4 | 45.6 | 0.2 |
| −2 4 1 | 1.7939 | 50.86 | 2 | 185.3 | 2.9 | 35.2 | 0.1 |
| 2 4 −1 | 1.7939 | 50.86 | 2 | 183.3 | 2.8 | 34.7 | 0.1 |
| 3 1 0 | 1.7935 | 50.87 | 2 | 158.8 | 2.1 | 32.7 | 0.1 |
| −3 1 3 | 1.7934 | 50.87 | 2 | 162.1 | 2.2 | 33.5 | 0.1 |
| 1 −5 4 | 1.7930 | 50.89 | 2 | 153.1 | 2.0 | 34.0 | 0.1 |
| 1 5 −5 | 1.7928 | 50.89 | 2 | 153.8 | 2.0 | 34.3 | 0.1 |
| 0 2 12 | 1.7913 | 50.94 | 2 | 223.5 | 4.2 | 83.7 | 0.6 |
| 1 1 12 | 1.7907 | 50.96 | 2 | 195.8 | 3.2 | 91.2 | 0.7 |
| −1 1 13 | 1.7903 | 50.97 | 2 | 195.9 | 3.2 | 90.9 | 0.7 |
| 1 −1 13 | 1.7891 | 51.00 | 2 | 304.9 | 7.7 | 96.5 | 0.8 |
| 1 1 −14 | 1.7887 | 51.02 | 2 | 305.3 | 7.8 | 96.9 | 0.8 |
| 3 1 1 | 1.7711 | 51.56 | 2 | 160.3 | 2.1 | 13.0 | 0.0 |
| −3 1 4 | 1.7709 | 51.57 | 2 | 158.5 | 2.0 | 12.9 | 0.0 |
| 1 −5 5 | 1.7702 | 51.59 | 2 | 170.4 | 2.4 | 15.3 | 0.0 |
| 1 5 −6 | 1.7700 | 51.60 | 2 | 169.8 | 2.3 | 15.4 | 0.0 |
| 0 4 8 | 1.7351 | 52.71 | 2 | 271.6 | 5.7 | 118.0 | 1.1 |
| 2 −2 10 | 1.7321 | 52.81 | 2 | 252.4 | 4.9 | 116.6 | 1.1 |
| 2 2 −12 | 1.7314 | 52.83 | 2 | 254.0 | 5.0 | 117.4 | 1.1 |
| 1 5 2 | 1.7056 | 53.70 | 2 | 234.4 | 4.1 | 85.0 | 0.5 |
| −1 5 3 | 1.7056 | 53.70 | 2 | 235.1 | 4.1 | 85.4 | 0.6 |
| 3 −1 4 | 1.7041 | 53.75 | 2 | 238.4 | 4.2 | 88.2 | 0.6 |
| 3 1 −7 | 1.7037 | 53.76 | 2 | 239.9 | 4.3 | 89.1 | 0.6 |
| 2 −4 6 | 1.7034 | 53.77 | 2 | 240.5 | 4.3 | 90.8 | 0.6 |
| 2 4 −8 | 1.7030 | 53.79 | 2 | 241.1 | 4.3 | 91.2 | 0.6 |
| 0 0 15 | 1.6719 | 54.87 | 2 | 197.0 | 2.7 | 14.7 | 0.0 |
| 0 6 −3 | 1.5981 | 57.63 | 2 | 313.9 | 6.2 | 122.7 | 1.0 |
| 3 −3 0 | 1.5981 | 57.63 | 2 | 314.7 | 6.3 | 123.5 | 1.0 |
| 3 3 −3 | 1.5980 | 57.64 | 2 | 314.2 | 6.2 | 123.3 | 1.0 |
| 1 3 13 | 1.4326 | 65.05 | 2 | 229.6 | 2.5 | 98.5 | 0.5 |
| −1 3 14 | 1.4324 | 65.06 | 2 | 230.8 | 2.6 | 98.8 | 0.6 |
| 2 0 14 | 1.4313 | 65.12 | 2 | 229.3 | 2.5 | 103.3 | 0.6 |
| 2 0 −16 | 1.4308 | 65.14 | 2 | 232.0 | 2.6 | 104.7 | 0.6 |
| 1 −3 16 | 1.4299 | 65.19 | 2 | 246.1 | 2.9 | 103.5 | 0.6 |
| 1 3 −17 | 1.4296 | 65.21 | 2 | 247.7 | 2.9 | 104.7 | 0.6 |
| 0 6 5 | 1.4253 | 65.43 | 2 | 202.6 | 2.0 | 33.1 | 0.1 |
| 3 3 5 | 1.4246 | 65.47 | 2 | 203.1 | 2.0 | 10.9 | 0.0 |
| −3 3 8 | 1.4243 | 65.48 | 2 | 202.5 | 2.0 | 11.4 | 0.0 |
| 3 −3 8 | 1.4232 | 65.54 | 2 | 215.2 | 2.2 | 33.2 | 0.1 |
| 3 3 −11 | 1.4227 | 65.56 | 2 | 213.6 | 2.2 | 32.9 | 0.1 |
| 2 −6 2 | 1.3841 | 67.63 | 2 | 354.8 | 5.6 | 265.1 | 3.8 |
| 2 6 −4 | 1.3839 | 67.64 | 2 | 353.7 | 5.6 | 264.2 | 3.7 |
| 4 0 −2 | 1.3839 | 67.64 | 2 | 362.4 | 5.8 | 266.5 | 3.8 |
| 1 3 14 | 1.3653 | 68.69 | 2 | 216.8 | 2.0 | 106.2 | 0.6 |
| −1 3 15 | 1.3651 | 68.70 | 2 | 216.1 | 2.0 | 105.8 | 0.6 |

### Limits

As a test, six supercells were drawn from the harmonic phonons' own distribution of displacements, with zero-point motion. This is the rms force that the harmonic constants miss in them, as a share of the whole, at the first of 100, 300 and 600 K where it passes 40%. The test's supercell is smaller than the phonons', and has harmonic constants of its own. A large share need not shift an element's mean frequency much.

| T (K) | All atoms of S17 | O | Al | As | Xe |
| --- | --- | --- | --- | --- | --- |
| 300 | 52% | 60% | 23% | 22% | 68% |

Texture, absorption, anomalous scattering and diffuse scattering are left out. The peaks' angles have no error bar, since the learned potential's relaxed structure is too far from DFT's for their lines to be compared. No thermal expansion could be calculated for S17, so its cell is the static one, and a warm sample's lines would shift. The neutron pattern is the nuclei's alone, with no magnetic lines. For these phonons DFT's structure of S17 was relaxed afresh in the learned potential, which changed it by −0.3% in volume and up to 0.57 Å in an atom's place. Only the thermal motion and expansion come from the result, which can differ from the search's structure too. With the force constants interpolated between the supercell's own wave vectors, S17 has imaginary modes down to 0.27i THz, which are left out of any sum that meets them. At q = (1/2, 0, 0) in the conventional cell's reciprocal axes, interpolation gives 0.27i THz, and a supercell that holds that wave vector gives 0.27i THz. So the potential has a weak instability there, and values that hang on the lowest modes are unsure. In S17 52% of the rms force at 300 K isn't harmonic, so its values at that temperature and above are rough. No separate long-range electric term is added to the phonons, so the splitting of longitudinal from transverse optical modes is missing at Γ and rough near it.

## Local structure and the atoms' vibrations of polymorph S17

The phonons here are calculated in the learned interatomic potential that was used for the structure search.

Total scattering and X-ray absorption fine structure see distances between atoms, blurred by vibration. Neighbours tend to move together, so the blur is less than their separate motions would give. For two atoms joined by the unit vector d, the mean square relative displacement is σ² = d·U₁·d + d·U₂·d − 2⟨(d·u₁)(d·u₂)⟩, where U is an atom's own mean square displacement and the last term is summed over all the phonons with their phases.

### Polymorph S17

The phonons are the learned potential's, from a supercell of 2176 atoms and a mesh of 12×8×2 wave vectors. Distances are those of its static structure, with no thermal expansion.

#### Near contacts

Each row is a set of contacts that symmetry makes equal, in the first shell of its two elements. Two elements are listed if their shortest distance is within 1.25 times the larger of their nearest-neighbour distances. A shell ends at the widest gap in their distances that begins within 1.35 times the shortest. σ² is in Å². The last column is the share of the two atoms' separate motion at 300 K that their moving together removes.

| Pair | Length (Å) | In the primitive cell | σ² at 20 K | σ² at 100 K | σ² at 200 K | σ² at 300 K | σ² at 450 K | σ² at 600 K | Correlation |
| --- | --- | --- | --- | --- | --- | --- | --- | --- | --- |
| O–O | 1.208 | 1 | 0.0013 | 0.0013 | 0.0013 | 0.0013 | 0.0013 | 0.0014 | 99% |
| O–O | 1.208 | 1 | 0.0013 | 0.0013 | 0.0013 | 0.0013 | 0.0014 | 0.0014 | 99% |
| O–O | 1.208 | 1 | 0.0013 | 0.0013 | 0.0013 | 0.0013 | 0.0013 | 0.0014 | 99% |
| O–O | 1.208 | 1 | 0.0013 | 0.0013 | 0.0013 | 0.0013 | 0.0014 | 0.0014 | 99% |
| Al–O | 1.730 | 1 | 0.0020 | 0.0020 | 0.0021 | 0.0023 | 0.0027 | 0.0031 | 92% |
| Al–O | 1.730 | 1 | 0.0020 | 0.0020 | 0.0021 | 0.0023 | 0.0027 | 0.0031 | 92% |
| Al–O | 1.732 | 1 | 0.0020 | 0.0021 | 0.0021 | 0.0023 | 0.0027 | 0.0032 | 92% |
| Al–O | 1.732 | 1 | 0.0020 | 0.0021 | 0.0021 | 0.0023 | 0.0027 | 0.0032 | 92% |
| Al–O | 1.732 | 1 | 0.0020 | 0.0021 | 0.0021 | 0.0023 | 0.0027 | 0.0032 | 92% |
| Al–O | 1.732 | 1 | 0.0020 | 0.0021 | 0.0021 | 0.0023 | 0.0027 | 0.0032 | 92% |
| Al–O | 1.733 | 1 | 0.0020 | 0.0021 | 0.0021 | 0.0023 | 0.0027 | 0.0032 | 92% |
| Al–O | 1.733 | 1 | 0.0020 | 0.0021 | 0.0021 | 0.0023 | 0.0027 | 0.0032 | 92% |
| Al–O | 1.737 | 1 | 0.0021 | 0.0021 | 0.0022 | 0.0024 | 0.0027 | 0.0032 | 87% |
| Al–O | 1.737 | 1 | 0.0021 | 0.0021 | 0.0022 | 0.0024 | 0.0027 | 0.0032 | 87% |
| Al–O | 1.739 | 1 | 0.0021 | 0.0021 | 0.0022 | 0.0024 | 0.0028 | 0.0033 | 87% |
| Al–O | 1.739 | 1 | 0.0021 | 0.0021 | 0.0022 | 0.0024 | 0.0028 | 0.0033 | 86% |
| Al–O | 1.739 | 1 | 0.0021 | 0.0021 | 0.0022 | 0.0024 | 0.0028 | 0.0032 | 86% |
| Al–O | 1.739 | 1 | 0.0021 | 0.0021 | 0.0022 | 0.0024 | 0.0028 | 0.0032 | 86% |
| Al–O | 1.739 | 1 | 0.0021 | 0.0021 | 0.0022 | 0.0024 | 0.0028 | 0.0032 | 86% |
| Al–O | 1.739 | 1 | 0.0021 | 0.0021 | 0.0022 | 0.0024 | 0.0028 | 0.0032 | 86% |
| Al–O | 1.739 | 1 | 0.0021 | 0.0021 | 0.0022 | 0.0024 | 0.0028 | 0.0033 | 87% |
| Al–O | 1.739 | 1 | 0.0021 | 0.0021 | 0.0022 | 0.0024 | 0.0028 | 0.0033 | 86% |
| Al–O | 1.739 | 1 | 0.0021 | 0.0021 | 0.0022 | 0.0024 | 0.0028 | 0.0032 | 86% |
| Al–O | 1.739 | 1 | 0.0021 | 0.0021 | 0.0022 | 0.0024 | 0.0028 | 0.0032 | 86% |
| Al–O | 1.739 | 1 | 0.0021 | 0.0021 | 0.0022 | 0.0024 | 0.0028 | 0.0032 | 86% |
| Al–O | 1.739 | 1 | 0.0021 | 0.0021 | 0.0022 | 0.0024 | 0.0028 | 0.0032 | 87% |
| Al–O | 1.740 | 1 | 0.0021 | 0.0021 | 0.0022 | 0.0024 | 0.0028 | 0.0033 | 87% |
| Al–O | 1.740 | 1 | 0.0021 | 0.0021 | 0.0022 | 0.0024 | 0.0028 | 0.0033 | 87% |
| Al–O | 1.740 | 1 | 0.0021 | 0.0021 | 0.0022 | 0.0024 | 0.0028 | 0.0033 | 87% |
| Al–O | 1.740 | 1 | 0.0021 | 0.0021 | 0.0022 | 0.0024 | 0.0028 | 0.0033 | 86% |
| Al–O | 1.740 | 1 | 0.0021 | 0.0021 | 0.0022 | 0.0024 | 0.0028 | 0.0033 | 86% |
| Al–O | 1.740 | 1 | 0.0021 | 0.0021 | 0.0022 | 0.0024 | 0.0028 | 0.0033 | 87% |
| Al–O | 1.740 | 1 | 0.0021 | 0.0021 | 0.0022 | 0.0024 | 0.0028 | 0.0033 | 87% |
| Al–O | 1.740 | 1 | 0.0021 | 0.0021 | 0.0022 | 0.0024 | 0.0028 | 0.0033 | 87% |
| Al–O | 1.740 | 1 | 0.0021 | 0.0021 | 0.0022 | 0.0024 | 0.0028 | 0.0033 | 86% |
| Al–O | 1.740 | 1 | 0.0021 | 0.0021 | 0.0022 | 0.0024 | 0.0028 | 0.0033 | 86% |
| As–O | 1.656 | 1 | 0.0014 | 0.0014 | 0.0014 | 0.0014 | 0.0016 | 0.0018 | 92% |
| As–O | 1.656 | 1 | 0.0014 | 0.0014 | 0.0014 | 0.0014 | 0.0016 | 0.0018 | 92% |
| As–O | 1.658 | 1 | 0.0014 | 0.0014 | 0.0014 | 0.0015 | 0.0016 | 0.0018 | 92% |
| As–O | 1.658 | 1 | 0.0014 | 0.0014 | 0.0014 | 0.0015 | 0.0016 | 0.0018 | 92% |
| As–O | 1.658 | 1 | 0.0014 | 0.0014 | 0.0014 | 0.0015 | 0.0016 | 0.0018 | 92% |
| As–O | 1.658 | 1 | 0.0014 | 0.0014 | 0.0014 | 0.0015 | 0.0016 | 0.0018 | 92% |
| As–O | 1.658 | 1 | 0.0014 | 0.0014 | 0.0014 | 0.0015 | 0.0016 | 0.0018 | 92% |
| As–O | 1.658 | 1 | 0.0014 | 0.0014 | 0.0014 | 0.0015 | 0.0016 | 0.0018 | 91% |
| As–O | 1.658 | 1 | 0.0014 | 0.0014 | 0.0014 | 0.0015 | 0.0016 | 0.0018 | 91% |
| As–O | 1.658 | 1 | 0.0014 | 0.0014 | 0.0014 | 0.0015 | 0.0016 | 0.0018 | 91% |
| As–O | 1.658 | 1 | 0.0014 | 0.0014 | 0.0014 | 0.0015 | 0.0016 | 0.0018 | 91% |
| As–O | 1.658 | 1 | 0.0014 | 0.0014 | 0.0014 | 0.0015 | 0.0016 | 0.0018 | 91% |
| As–O | 1.658 | 1 | 0.0014 | 0.0014 | 0.0014 | 0.0015 | 0.0016 | 0.0018 | 91% |
| As–O | 1.658 | 1 | 0.0014 | 0.0014 | 0.0014 | 0.0015 | 0.0016 | 0.0018 | 92% |
| As–O | 1.658 | 1 | 0.0014 | 0.0014 | 0.0014 | 0.0015 | 0.0016 | 0.0018 | 92% |
| As–O | 1.658 | 1 | 0.0014 | 0.0014 | 0.0014 | 0.0015 | 0.0016 | 0.0018 | 92% |
| As–O | 1.658 | 1 | 0.0014 | 0.0014 | 0.0014 | 0.0015 | 0.0016 | 0.0018 | 92% |
| As–O | 1.658 | 1 | 0.0014 | 0.0014 | 0.0014 | 0.0015 | 0.0016 | 0.0018 | 92% |
| As–O | 1.658 | 1 | 0.0014 | 0.0014 | 0.0014 | 0.0015 | 0.0016 | 0.0018 | 91% |
| As–O | 1.658 | 1 | 0.0014 | 0.0014 | 0.0014 | 0.0015 | 0.0016 | 0.0018 | 91% |
| As–O | 1.658 | 1 | 0.0014 | 0.0014 | 0.0014 | 0.0015 | 0.0016 | 0.0018 | 91% |
| As–O | 1.658 | 1 | 0.0014 | 0.0014 | 0.0014 | 0.0015 | 0.0016 | 0.0018 | 91% |
| As–O | 1.658 | 1 | 0.0014 | 0.0014 | 0.0014 | 0.0015 | 0.0016 | 0.0018 | 91% |
| As–O | 1.658 | 1 | 0.0014 | 0.0014 | 0.0014 | 0.0015 | 0.0016 | 0.0018 | 91% |
| As–O | 1.661 | 1 | 0.0013 | 0.0013 | 0.0014 | 0.0014 | 0.0016 | 0.0018 | 95% |
| As–O | 1.661 | 1 | 0.0013 | 0.0013 | 0.0014 | 0.0014 | 0.0016 | 0.0018 | 95% |
| As–O | 1.661 | 1 | 0.0013 | 0.0013 | 0.0014 | 0.0014 | 0.0016 | 0.0018 | 95% |
| As–O | 1.661 | 1 | 0.0013 | 0.0013 | 0.0014 | 0.0014 | 0.0016 | 0.0018 | 95% |
| As–O | 1.661 | 1 | 0.0013 | 0.0013 | 0.0014 | 0.0014 | 0.0016 | 0.0018 | 95% |
| As–O | 1.661 | 1 | 0.0013 | 0.0013 | 0.0014 | 0.0014 | 0.0016 | 0.0018 | 95% |
| As–O | 1.662 | 1 | 0.0013 | 0.0013 | 0.0014 | 0.0014 | 0.0016 | 0.0018 | 95% |
| As–O | 1.662 | 1 | 0.0013 | 0.0013 | 0.0014 | 0.0014 | 0.0016 | 0.0018 | 95% |
| Xe–O | 3.465 | 1 | 0.0071 | 0.0161 | 0.0295 | 0.0432 | 0.0641 | 0.0852 | 38% |
| Xe–O | 3.465 | 1 | 0.0071 | 0.0161 | 0.0295 | 0.0432 | 0.0641 | 0.0852 | 38% |
| Xe–O | 3.795 | 1 | 0.0120 | 0.0354 | 0.0676 | 0.1004 | 0.1499 | 0.1995 | 18% |
| Xe–O | 3.795 | 1 | 0.0120 | 0.0355 | 0.0677 | 0.1005 | 0.1500 | 0.1996 | 17% |
| Xe–O | 3.796 | 1 | 0.0120 | 0.0356 | 0.0679 | 0.1008 | 0.1504 | 0.2002 | 17% |
| Xe–O | 3.796 | 1 | 0.0120 | 0.0355 | 0.0678 | 0.1007 | 0.1503 | 0.2000 | 17% |
| Xe–O | 3.802 | 1 | 0.0102 | 0.0262 | 0.0491 | 0.0726 | 0.1081 | 0.1438 | 16% |
| Xe–O | 3.802 | 1 | 0.0102 | 0.0262 | 0.0491 | 0.0726 | 0.1081 | 0.1438 | 15% |
| Xe–O | 3.803 | 1 | 0.0101 | 0.0262 | 0.0491 | 0.0726 | 0.1081 | 0.1438 | 15% |
| Xe–O | 3.803 | 1 | 0.0102 | 0.0263 | 0.0493 | 0.0728 | 0.1085 | 0.1443 | 15% |
| Xe–O | 3.803 | 1 | 0.0101 | 0.0262 | 0.0491 | 0.0726 | 0.1081 | 0.1438 | 15% |
| Xe–O | 3.803 | 1 | 0.0101 | 0.0262 | 0.0491 | 0.0726 | 0.1081 | 0.1438 | 15% |
| Xe–O | 3.803 | 1 | 0.0102 | 0.0263 | 0.0493 | 0.0728 | 0.1085 | 0.1443 | 15% |
| Xe–O | 3.803 | 1 | 0.0101 | 0.0262 | 0.0491 | 0.0726 | 0.1082 | 0.1439 | 15% |
| Xe–O | 3.804 | 1 | 0.0102 | 0.0262 | 0.0492 | 0.0728 | 0.1084 | 0.1442 | 15% |
| Xe–O | 3.804 | 1 | 0.0102 | 0.0262 | 0.0492 | 0.0728 | 0.1085 | 0.1442 | 15% |
| Xe–O | 3.804 | 1 | 0.0102 | 0.0263 | 0.0494 | 0.0730 | 0.1088 | 0.1447 | 15% |
| Xe–O | 3.804 | 1 | 0.0102 | 0.0262 | 0.0492 | 0.0728 | 0.1084 | 0.1441 | 15% |
| Xe–O | 3.804 | 1 | 0.0102 | 0.0263 | 0.0494 | 0.0730 | 0.1087 | 0.1446 | 15% |
| Xe–O | 3.804 | 1 | 0.0102 | 0.0263 | 0.0493 | 0.0728 | 0.1085 | 0.1443 | 15% |
| Xe–O | 3.805 | 1 | 0.0102 | 0.0262 | 0.0492 | 0.0728 | 0.1084 | 0.1442 | 15% |
| Xe–O | 3.805 | 1 | 0.0102 | 0.0262 | 0.0492 | 0.0728 | 0.1084 | 0.1442 | 15% |
| Xe–O | 3.806 | 2 | 0.0102 | 0.0264 | 0.0495 | 0.0732 | 0.1090 | 0.1450 | 15% |
| Xe–O | 3.806 | 2 | 0.0102 | 0.0264 | 0.0495 | 0.0732 | 0.1090 | 0.1450 | 15% |
| Xe–O | 3.807 | 2 | 0.0102 | 0.0264 | 0.0495 | 0.0732 | 0.1090 | 0.1450 | 15% |
| Xe–O | 3.807 | 1 | 0.0102 | 0.0264 | 0.0495 | 0.0731 | 0.1089 | 0.1449 | 15% |
| Xe–O | 3.808 | 1 | 0.0102 | 0.0264 | 0.0496 | 0.0733 | 0.1091 | 0.1452 | 15% |
| Xe–O | 3.930 | 1 | 0.0162 | 0.0562 | 0.1092 | 0.1627 | 0.2433 | 0.3241 | 9% |
| Xe–O | 3.931 | 1 | 0.0162 | 0.0563 | 0.1094 | 0.1631 | 0.2439 | 0.3249 | 9% |
| Xe–O | 3.932 | 1 | 0.0162 | 0.0564 | 0.1096 | 0.1633 | 0.2443 | 0.3253 | 9% |
| Xe–O | 3.932 | 1 | 0.0162 | 0.0564 | 0.1096 | 0.1634 | 0.2444 | 0.3255 | 9% |
| Xe–O | 3.944 | 1 | 0.0130 | 0.0465 | 0.0905 | 0.1348 | 0.2016 | 0.2684 | 8% |
| Xe–O | 3.945 | 1 | 0.0130 | 0.0467 | 0.0909 | 0.1354 | 0.2024 | 0.2696 | 9% |
| Xe–O | 3.945 | 1 | 0.0130 | 0.0466 | 0.0907 | 0.1352 | 0.2022 | 0.2692 | 8% |
| Xe–O | 3.946 | 1 | 0.0130 | 0.0466 | 0.0907 | 0.1352 | 0.2022 | 0.2692 | 9% |
| Xe–O | 4.056 | 1 | 0.0187 | 0.0684 | 0.1335 | 0.1991 | 0.2980 | 0.3969 | 6% |
| Xe–O | 4.056 | 1 | 0.0187 | 0.0685 | 0.1337 | 0.1995 | 0.2985 | 0.3976 | 7% |
| Xe–O | 4.057 | 1 | 0.0187 | 0.0684 | 0.1335 | 0.1992 | 0.2980 | 0.3970 | 6% |
| Xe–O | 4.057 | 1 | 0.0187 | 0.0685 | 0.1337 | 0.1994 | 0.2984 | 0.3975 | 6% |
| Xe–O | 4.281 | 1 | 0.0117 | 0.0291 | 0.0557 | 0.0827 | 0.1234 | 0.1642 | 14% |
| Xe–O | 4.281 | 1 | 0.0117 | 0.0292 | 0.0557 | 0.0827 | 0.1235 | 0.1643 | 14% |
| Xe–O | 4.288 | 1 | 0.0117 | 0.0292 | 0.0558 | 0.0829 | 0.1237 | 0.1647 | 14% |
| Xe–O | 4.288 | 1 | 0.0117 | 0.0292 | 0.0558 | 0.0829 | 0.1237 | 0.1646 | 14% |
| Xe–O | 4.462 | 1 | 0.0169 | 0.0550 | 0.1073 | 0.1602 | 0.2397 | 0.3193 | 10% |
| Xe–O | 4.462 | 1 | 0.0170 | 0.0550 | 0.1074 | 0.1603 | 0.2398 | 0.3194 | 10% |
| Al–Xe | 3.995 | 1 | 0.0065 | 0.0189 | 0.0360 | 0.0534 | 0.0797 | 0.1061 | 23% |
| Al–Xe | 3.996 | 1 | 0.0065 | 0.0190 | 0.0361 | 0.0536 | 0.0799 | 0.1063 | 23% |
| Al–Xe | 4.521 | 2 | 0.0072 | 0.0223 | 0.0428 | 0.0635 | 0.0948 | 0.1262 | 15% |
| Al–Xe | 4.521 | 2 | 0.0072 | 0.0223 | 0.0427 | 0.0635 | 0.0948 | 0.1262 | 15% |
| Al–Xe | 4.524 | 2 | 0.0072 | 0.0222 | 0.0427 | 0.0634 | 0.0947 | 0.1260 | 15% |
| Al–Xe | 4.524 | 1 | 0.0072 | 0.0221 | 0.0425 | 0.0631 | 0.0942 | 0.1254 | 15% |
| Al–Xe | 4.524 | 1 | 0.0072 | 0.0221 | 0.0425 | 0.0631 | 0.0942 | 0.1254 | 15% |
| Al–Xe | 4.524 | 2 | 0.0072 | 0.0222 | 0.0427 | 0.0634 | 0.0947 | 0.1260 | 15% |
| Al–Xe | 4.526 | 1 | 0.0072 | 0.0221 | 0.0424 | 0.0630 | 0.0940 | 0.1252 | 15% |
| Al–Xe | 4.526 | 1 | 0.0072 | 0.0221 | 0.0424 | 0.0630 | 0.0941 | 0.1252 | 15% |
| Al–Xe | 4.575 | 1 | 0.0110 | 0.0410 | 0.0803 | 0.1199 | 0.1794 | 0.2390 | 11% |
| Al–Xe | 4.575 | 2 | 0.0110 | 0.0411 | 0.0805 | 0.1201 | 0.1797 | 0.2394 | 12% |
| Al–Xe | 4.576 | 1 | 0.0111 | 0.0412 | 0.0806 | 0.1203 | 0.1801 | 0.2399 | 12% |
| Al–Xe | 4.798 | 1 | 0.0156 | 0.0641 | 0.1264 | 0.1890 | 0.2831 | 0.3773 | 7% |
| Al–Xe | 4.799 | 1 | 0.0156 | 0.0641 | 0.1263 | 0.1889 | 0.2829 | 0.3770 | 7% |
| Xe–Xe | 4.090 | 1 | 0.0060 | 0.0180 | 0.0350 | 0.0523 | 0.0783 | 0.1043 | 48% |
| Xe–Xe | 4.213 | 1 | 0.0102 | 0.0374 | 0.0739 | 0.1106 | 0.1658 | 0.2210 | 67% |
| Xe–Xe | 4.213 | 1 | 0.0101 | 0.0374 | 0.0738 | 0.1104 | 0.1655 | 0.2206 | 67% |
| Xe–Xe | 4.314 | 1 | 0.0127 | 0.0497 | 0.0984 | 0.1473 | 0.2208 | 0.2944 | 64% |
| Xe–Xe | 4.314 | 2 | 0.0126 | 0.0496 | 0.0984 | 0.1473 | 0.2208 | 0.2943 | 64% |
| Xe–Xe | 4.315 | 1 | 0.0127 | 0.0497 | 0.0986 | 0.1476 | 0.2212 | 0.2949 | 64% |
| Xe–Xe | 4.336 | 2 | 0.0156 | 0.0646 | 0.1282 | 0.1920 | 0.2879 | 0.3838 | 61% |
| Xe–Xe | 4.336 | 2 | 0.0156 | 0.0646 | 0.1283 | 0.1922 | 0.2881 | 0.3841 | 61% |
| Xe–Xe | 4.346 | 2 | 0.0156 | 0.0647 | 0.1285 | 0.1924 | 0.2885 | 0.3845 | 60% |
| Xe–Xe | 4.346 | 2 | 0.0156 | 0.0646 | 0.1284 | 0.1923 | 0.2883 | 0.3843 | 60% |
| Xe–Xe | 4.409 | 1 | 0.0208 | 0.0907 | 0.1806 | 0.2706 | 0.4057 | 0.5409 | 14% |
| Xe–Xe | 4.450 | 2 | 0.0179 | 0.0759 | 0.1509 | 0.2261 | 0.3390 | 0.4519 | 36% |
| Xe–Xe | 4.450 | 2 | 0.0179 | 0.0758 | 0.1506 | 0.2257 | 0.3384 | 0.4511 | 36% |

Where a shell is narrow, a measurement sees its thermal σ² and the static variance of its lengths added together. By kind, and split at any gap of over 0.2 Å, these are:

| Pair | Contacts in the primitive cell | Mean length (Å) | Static variance (Å²) | Thermal σ² at 20 K (Å²) | At 300 K | Range of lengths (Å) | Range of σ² at 300 K |
| --- | --- | --- | --- | --- | --- | --- | --- |
| O–O | 4 | 1.208 | 0.0000 | 0.0013 | 0.0013 | 1.208 to 1.208 | 0.0013 to 0.0013 |
| Al–O | 32 | 1.737 | 0.0000 | 0.0021 | 0.0024 | 1.730 to 1.740 | 0.0023 to 0.0024 |
| As–O | 32 | 1.659 | 0.0000 | 0.0014 | 0.0015 | 1.656 to 1.662 | 0.0014 to 0.0015 |
| Xe–O from 3.46 Å | 2 | 3.465 | 0.0000 | 0.0071 | 0.0432 | 3.465 to 3.465 | 0.0432 to 0.0432 |
| Xe–O from 3.79 Å | 40 | 3.856 | 0.0073 | 0.0121 | 0.1036 | 3.795 to 4.057 | 0.0726 to 0.1995 |
| Xe–O from 4.28 Å | 6 | 4.344 | 0.0070 | 0.0135 | 0.1086 | 4.281 to 4.462 | 0.0827 to 0.1603 |
| Al–Xe from 4.00 Å | 2 | 3.995 | 0.0000 | 0.0065 | 0.0535 | 3.995 to 3.996 | 0.0534 to 0.0536 |
| Al–Xe from 4.52 Å | 16 | 4.536 | 0.0005 | 0.0082 | 0.0775 | 4.521 to 4.576 | 0.0630 to 0.1203 |
| Al–Xe from 4.80 Å | 2 | 4.799 | 0.0000 | 0.0156 | 0.1890 | 4.798 to 4.799 | 0.1889 to 0.1890 |
| Xe–Xe | 20 | 4.336 | 0.0075 | 0.0147 | 0.1788 | 4.090 to 4.450 | 0.0523 to 0.2706 |

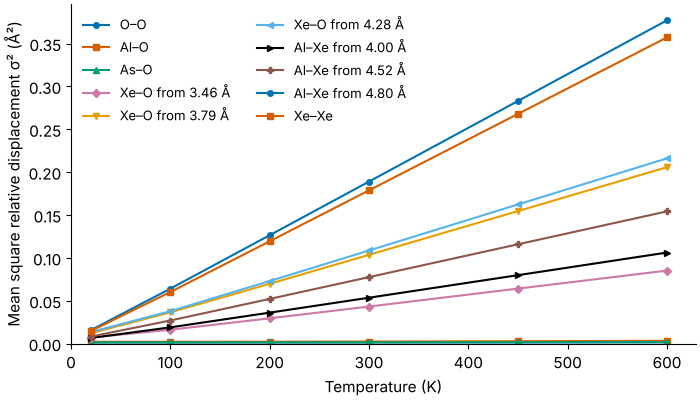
The mean σ² of each kind of near contact in S17. A stiff bond has a small value that rises slowly.

#### Pair distribution

Every pair within 13.5 Å adds a Gaussian of variance σ² at its distance. With ρᵢⱼ(r) the pairs of two elements per Å and per atom, each counted from both of its atoms, ρ the atoms per Å³ and w an element's weight, G(r) = Σ wᵢ·wⱼ·ρᵢⱼ(r)/(⟨w⟩²·r) − 4πr·ρ. Here ρ = 1/20.728. For X-rays w is taken as the atomic number, and for neutrons it is the natural element's scattering length in pymatgen's table. At 300 K, in 1/Å²:

| r (Å) | X-rays | neutrons |
| --- | --- | --- |
| 1.20 | −0.49 | 0.51 |
| 1.30 | −0.78 | −0.74 |
| 1.40 | −0.85 | −0.85 |
| 1.50 | −0.91 | −0.91 |
| 1.60 | 0.79 | 1.63 |
| 1.70 | 3.13 | 5.67 |
| 1.80 | −0.41 | 0.23 |
| 1.90 | −1.15 | −1.14 |
| 2.00 | −1.21 | −1.21 |
| 2.10 | −1.27 | −1.27 |
| 2.20 | −1.33 | −1.33 |
| 2.30 | −1.39 | −1.39 |
| 2.40 | −1.45 | −1.45 |
| 2.50 | −1.50 | −1.42 |
| 2.60 | −1.31 | −0.19 |
| 2.70 | −0.82 | 2.68 |
| 2.80 | −0.89 | 2.51 |
| 2.90 | −1.18 | 1.12 |
| 3.00 | −1.32 | 0.19 |
| 3.10 | −0.53 | 0.75 |
| 3.20 | 1.10 | 1.97 |
| 3.30 | −0.22 | 1.30 |
| 3.40 | 0.24 | 1.32 |
| 3.50 | −0.25 | 0.81 |
| 3.60 | −0.05 | 0.69 |
| 3.70 | 0.02 | 0.36 |
| 3.80 | −0.03 | −0.04 |
| 3.90 | 0.03 | −0.26 |
| 4.00 | 0.23 | −0.32 |
| 4.10 | 0.81 | 0.17 |
| 4.20 | 2.05 | 1.64 |
| 4.30 | 2.67 | 2.11 |
| 4.40 | 1.72 | 0.36 |
| 4.50 | 0.96 | −0.73 |
| 4.60 | 1.45 | −0.13 |
| 4.70 | 1.50 | 0.63 |
| 4.80 | 0.14 | 0.47 |
| 4.90 | −0.74 | −0.10 |
| 5.00 | −1.15 | −0.79 |
| 5.10 | −1.35 | −1.16 |
| 5.20 | −1.33 | −0.91 |
| 5.30 | −1.10 | −0.26 |
| 5.40 | −0.11 | 0.71 |
| 5.50 | 1.75 | 2.12 |
| 5.60 | 1.83 | 2.57 |
| 5.70 | 1.24 | 2.75 |
| 5.80 | 1.11 | 2.80 |
| 5.90 | 0.22 | 1.50 |
| 6.00 | −0.93 | −0.10 |
| 6.10 | −1.61 | −0.95 |
| 6.20 | −1.75 | −1.16 |
| 6.30 | −1.29 | −0.94 |
| 6.40 | −0.39 | −0.45 |
| 6.50 | −0.08 | −0.27 |
| 6.60 | −0.79 | −0.78 |
| 6.70 | −1.27 | −1.31 |
| 6.80 | −0.93 | −1.15 |
| 6.90 | 0.09 | 0.03 |
| 7.00 | 0.90 | 1.05 |
| 7.10 | 1.20 | 1.32 |
| 7.20 | 1.40 | 1.49 |
| 7.30 | 1.05 | 1.26 |
| 7.40 | 0.28 | 0.52 |
| 7.50 | −0.30 | −0.26 |
| 7.60 | −0.65 | −0.84 |
| 7.70 | −0.88 | −1.24 |
| 7.80 | −0.91 | −1.35 |
| 7.90 | −0.59 | −0.88 |
| 8.00 | −0.18 | −0.20 |

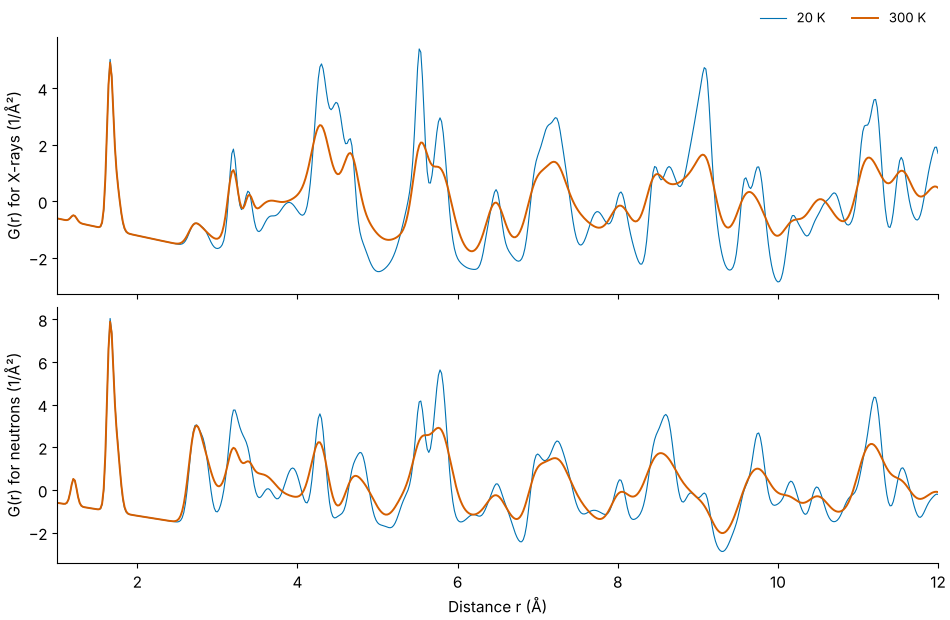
The reduced pair distribution function of S17 at 20 and 300 K, weighted for X-rays and for neutrons. The peaks' widths come from harmonic vibration alone, with no instrument's blur.

#### Kinetic energies and isotopes

An atom's kinetic energy K is half of its share of every mode's energy, and its mean force constant is its mass times its mean square angular frequency. K exceeds the classical 3kT/2 by an amount that, when hot, goes as the force constant over the mass, so among one element's sites the stiffest draws the heavy isotopes most. Modes too soft to count elsewhere are given their classical energy here. For a nominal isotope one unit heavier than the element's mean mass m, whether or not it has one, ln β = (K/kT − 3/2)/(m + 1), to first order in the mass. For the first site below at 300 K that is (59.914/25.852 − 1.5)/(16.00 + 1) = 48.10×10⁻³. Between two phases at equilibrium the difference of their 1000 ln β is the vibrational part of the fractionation, per thousand. In the heaviest elements the nucleus's size matters more.

| Element | Atoms | Nearest neighbour (Å) | K at 20 K (meV) | K at 300 K | K at 600 K | Force constant (N/m) | 1000 ln β at 300 K | At 600 K |
| --- | --- | --- | --- | --- | --- | --- | --- | --- |
| O | 1 | 1.661 | 43.769 | 59.914 | 90.344 | 354 | 48.10 | 14.55 |
| O | 1 | 1.208 | 32.843 | 57.594 | 90.647 | 403 | 42.82 | 14.89 |
| O | 1 | 1.662 | 43.721 | 59.824 | 90.273 | 352 | 47.89 | 14.47 |
| O | 1 | 1.658 | 47.155 | 61.004 | 90.728 | 361 | 50.58 | 14.99 |
| O | 1 | 1.658 | 47.156 | 61.004 | 90.728 | 361 | 50.58 | 14.99 |
| O | 1 | 1.658 | 47.165 | 61.005 | 90.730 | 361 | 50.58 | 14.99 |
| O | 1 | 1.658 | 47.234 | 61.047 | 90.754 | 361 | 50.67 | 15.02 |
| O | 1 | 1.658 | 47.233 | 61.047 | 90.754 | 361 | 50.67 | 15.02 |
| O | 1 | 1.656 | 47.204 | 61.142 | 90.845 | 364 | 50.89 | 15.12 |
| O | 1 | 1.208 | 32.773 | 57.580 | 90.639 | 402 | 42.78 | 14.89 |
| O | 1 | 1.661 | 43.714 | 59.868 | 90.309 | 353 | 47.99 | 14.51 |
| O | 1 | 1.208 | 32.863 | 57.601 | 90.651 | 403 | 42.83 | 14.90 |
| O | 1 | 1.661 | 43.716 | 59.815 | 90.267 | 352 | 47.87 | 14.46 |
| O | 1 | 1.658 | 47.256 | 61.014 | 90.729 | 361 | 50.60 | 14.99 |
| O | 1 | 1.658 | 47.256 | 61.014 | 90.728 | 361 | 50.60 | 14.99 |
| O | 1 | 1.658 | 47.232 | 61.016 | 90.735 | 361 | 50.60 | 14.99 |
| O | 1 | 1.658 | 47.253 | 61.015 | 90.729 | 361 | 50.60 | 14.99 |
| O | 1 | 1.658 | 47.253 | 61.015 | 90.729 | 361 | 50.60 | 14.99 |
| O | 1 | 1.658 | 47.164 | 60.978 | 90.714 | 360 | 50.52 | 14.97 |
| O | 1 | 1.208 | 32.793 | 57.584 | 90.641 | 402 | 42.79 | 14.89 |
| O | 1 | 1.662 | 43.721 | 59.824 | 90.273 | 352 | 47.89 | 14.47 |
| O | 1 | 1.208 | 32.773 | 57.580 | 90.639 | 402 | 42.78 | 14.89 |
| O | 1 | 1.661 | 43.769 | 59.914 | 90.344 | 354 | 48.10 | 14.55 |
| O | 1 | 1.658 | 47.234 | 61.047 | 90.754 | 361 | 50.67 | 15.02 |
| O | 1 | 1.658 | 47.233 | 61.047 | 90.754 | 361 | 50.67 | 15.02 |
| O | 1 | 1.656 | 47.203 | 61.141 | 90.844 | 364 | 50.89 | 15.12 |
| O | 1 | 1.658 | 47.155 | 61.004 | 90.728 | 361 | 50.58 | 14.99 |
| O | 1 | 1.658 | 47.155 | 61.003 | 90.727 | 361 | 50.57 | 14.99 |
| O | 1 | 1.658 | 47.166 | 61.005 | 90.730 | 361 | 50.58 | 14.99 |
| O | 1 | 1.208 | 32.844 | 57.594 | 90.647 | 403 | 42.82 | 14.89 |
| O | 1 | 1.661 | 43.716 | 59.816 | 90.268 | 352 | 47.87 | 14.46 |
| O | 1 | 1.208 | 32.792 | 57.583 | 90.641 | 402 | 42.79 | 14.89 |
| O | 1 | 1.661 | 43.714 | 59.868 | 90.309 | 353 | 47.99 | 14.51 |
| O | 1 | 1.658 | 47.253 | 61.015 | 90.729 | 361 | 50.60 | 14.99 |
| O | 1 | 1.658 | 47.253 | 61.015 | 90.729 | 361 | 50.60 | 14.99 |
| O | 1 | 1.658 | 47.164 | 60.979 | 90.715 | 360 | 50.52 | 14.97 |
| O | 1 | 1.658 | 47.255 | 61.014 | 90.728 | 361 | 50.60 | 14.99 |
| O | 1 | 1.658 | 47.256 | 61.014 | 90.729 | 361 | 50.60 | 14.99 |
| O | 1 | 1.658 | 47.232 | 61.016 | 90.735 | 361 | 50.60 | 14.99 |
| O | 1 | 1.208 | 32.862 | 57.601 | 90.651 | 403 | 42.83 | 14.90 |
| Al | 1 | 1.733 | 45.191 | 57.194 | 87.822 | 460 | 25.46 | 7.10 |
| Al | 1 | 1.732 | 45.173 | 57.183 | 87.817 | 459 | 25.44 | 7.09 |
| Al | 1 | 1.732 | 45.169 | 57.168 | 87.806 | 459 | 25.42 | 7.08 |
| Al | 1 | 1.730 | 45.220 | 57.202 | 87.827 | 460 | 25.47 | 7.10 |
| Al | 1 | 1.732 | 45.173 | 57.183 | 87.817 | 459 | 25.44 | 7.09 |
| Al | 1 | 1.733 | 45.191 | 57.194 | 87.822 | 460 | 25.46 | 7.10 |
| Al | 1 | 1.730 | 45.219 | 57.202 | 87.827 | 460 | 25.47 | 7.10 |
| Al | 1 | 1.732 | 45.168 | 57.167 | 87.806 | 459 | 25.42 | 7.08 |
| As | 1 | 1.656 | 33.262 | 51.821 | 85.004 | 938 | 6.65 | 1.90 |
| As | 1 | 1.658 | 33.188 | 51.780 | 84.977 | 934 | 6.62 | 1.89 |
| As | 1 | 1.658 | 33.182 | 51.764 | 84.968 | 933 | 6.62 | 1.89 |
| As | 1 | 1.658 | 33.173 | 51.754 | 84.962 | 932 | 6.61 | 1.89 |
| As | 1 | 1.658 | 33.187 | 51.779 | 84.977 | 934 | 6.62 | 1.89 |
| As | 1 | 1.656 | 33.262 | 51.821 | 85.004 | 938 | 6.65 | 1.90 |
| As | 1 | 1.658 | 33.173 | 51.755 | 84.962 | 932 | 6.61 | 1.89 |
| As | 1 | 1.658 | 33.182 | 51.764 | 84.968 | 933 | 6.62 | 1.89 |
| Xe | 1 | 3.465 | 3.531 | 38.851 | 77.592 | 8 | 0.02 | 0.01 |
| Xe | 1 | 4.314 | 3.240 | 38.825 | 77.580 | 5 | 0.01 | 0.00 |
| Xe | 1 | 4.314 | 3.241 | 38.825 | 77.580 | 5 | 0.01 | 0.00 |
| Xe | 1 | 3.795 | 3.316 | 38.831 | 77.582 | 5 | 0.02 | 0.00 |
| Xe | 1 | 3.796 | 3.315 | 38.831 | 77.582 | 5 | 0.02 | 0.00 |
| Xe | 1 | 3.465 | 3.531 | 38.851 | 77.592 | 8 | 0.02 | 0.01 |
| Xe | 1 | 3.802 | 3.553 | 38.849 | 77.592 | 7 | 0.02 | 0.01 |
| Xe | 1 | 3.802 | 3.553 | 38.849 | 77.592 | 7 | 0.02 | 0.01 |

### Limits

As a test, six supercells were drawn from the harmonic phonons' own distribution of displacements, with zero-point motion. This is the rms force that the harmonic constants miss in them, as a share of the whole, at the first of 100, 300 and 600 K where it passes 40%. The test's supercell is smaller than the phonons', and has harmonic constants of its own. A large share need not shift an element's mean frequency much.

| T (K) | All atoms of S17 | O | Al | As | Xe |
| --- | --- | --- | --- | --- | --- |
| 300 | 52% | 60% | 23% | 22% | 68% |

The motion is harmonic, so the peaks are symmetric. These values have no error bar of their own. For these phonons DFT's structure of S17 was relaxed afresh in the learned potential, which changed it by −0.3% in volume and up to 0.57 Å in an atom's place. The phonons are those of the result, which can differ from the search's structure too. With the force constants interpolated between the supercell's own wave vectors, S17 has imaginary modes down to 0.27i THz, which are left out of any sum that meets them. At q = (1/2, 0, 0) in the conventional cell's reciprocal axes, interpolation gives 0.27i THz, and a supercell that holds that wave vector gives 0.27i THz. So the potential has a weak instability there, and values that hang on the lowest modes are unsure. The potential has no spins, so magnetic order, its heat capacity and its coupling to the lattice are left out. In S17 52% of the rms force at 300 K isn't harmonic, so its values at that temperature and above are rough. No separate long-range electric term is added to the phonons, so the splitting of longitudinal from transverse optical modes is missing at Γ and rough near it. The Xe–O shell has no clear end, as the next distance after 4.462 Å is 4.815 Å. A shell ends at the widest gap in its distances that begins within 1.35 times the shortest. For loose contacts a small change of structure can move that end far, so their counts and means can't be compared between polymorphs. The Xe–O contacts stop at 4.462 Å, and the next is at 4.815 Å. The Al–Xe contacts stop at 4.799 Å, and the next is at 5.668 Å. The Xe–Xe contacts stop at 4.450 Å, and the next is at 5.181 Å.

## Optical properties of AlAsXeO5 in polymorph S17

It is one ordered structure, in space group P1.

#### Set-up

The cell has 64 atoms, and these vectors in Å, which fix the axes x, y and z and all fractional coordinates: a₁ = (5.5356, -0.0003, -0.0013); a₂ = (-0.0006, 9.5889, -0.0014); a₃ = (-2.7521, -4.7269, 25.0801). The ground state is that of r²SCAN+rVV10 in VASP, at 600 eV on a 3×2×1 mesh, with 448 valence electrons. No Hubbard U is added. The spins are in the lowest collinear order that was found for a cell of 64 atoms, with opposed sublattices.

```
       N       E                     dE             d eps       ncg     rms          rms(c)
DAV:   1     0.896562094525E+04    0.89656E+04   -0.16832E+05  7995   0.465E+03
DAV:   2     0.183115372701E+04   -0.71345E+04   -0.65971E+04  5880   0.158E+03
DAV:   3    -0.508797302290E+03   -0.23400E+04   -0.22005E+04  6480   0.419E+02
DAV:   4    -0.840470556770E+03   -0.33167E+03   -0.32602E+03  6480   0.175E+02
DAV:   5    -0.856915712618E+03   -0.16445E+02   -0.16229E+02  6675   0.485E+01
DAV:   6    -0.857603346770E+03   -0.68763E+00   -0.68443E+00  6795   0.866E+00    0.502E+01
DAV:   7    -0.703251393724E+03    0.15435E+03   -0.30426E+01  8055   0.318E+01    0.344E+01
DAV:   8    -0.689131322427E+03    0.14120E+02   -0.13235E+02  8070   0.475E+01    0.172E+01
DAV:   9    -0.689121109711E+03    0.10213E-01   -0.98525E+00  6900   0.120E+01    0.125E+01
DAV:  10    -0.689107545939E+03    0.13564E-01   -0.17320E+00  7710   0.723E+00    0.749E+00
DAV:  11    -0.689391895032E+03   -0.28435E+00   -0.10526E+00  6825   0.459E+00    0.146E+00
DAV:  12    -0.689409724888E+03   -0.17830E-01   -0.15028E-01  6210   0.157E+00    0.898E-01
DAV:  13    -0.689410975993E+03   -0.12511E-02   -0.34750E-02  7650   0.776E-01    0.407E-01
DAV:  14    -0.689411782467E+03   -0.80647E-03   -0.76569E-03  7350   0.341E-01    0.242E-01
DAV:  15    -0.689412806912E+03   -0.10244E-02   -0.34811E-03  6345   0.242E-01    0.824E-02
DAV:  16    -0.689412811071E+03   -0.41598E-05   -0.86681E-04  6030   0.111E-01    0.598E-02
DAV:  17    -0.689412616935E+03    0.19414E-03   -0.36871E-04  6405   0.859E-02    0.243E-02
DAV:  18    -0.689412528375E+03    0.88560E-04   -0.15068E-04  5490   0.371E-02    0.220E-02
DAV:  19    -0.689412336119E+03    0.19226E-03   -0.10338E-04  5325   0.491E-02    0.165E-02
DAV:  20    -0.689412187513E+03    0.14861E-03   -0.17315E-04  5445   0.585E-02    0.138E-02
DAV:  21    -0.689412170019E+03    0.17494E-04   -0.11536E-04  4815   0.300E-02
   1 F= -.68941217E+03 E0= -.68941217E+03  d E =-.228577E-11  mag=    -0.0000
```

Its density was then held while many empty bands were found on other meshes. ε₂ is the sum of the squared dipoles of all the vertical transitions at each energy, broadened by Gaussians of 0.1 eV, since tetrahedra need too much memory in so large a cell. This treats electrons and holes as independent, so it has no excitons, no local fields and no transitions that need a phonon. These are the optical run's main settings.

```
ENCUT = 600
NBANDS = 590
ISMEAR = 0
SIGMA = 0.1
ISPIN = 2
METAGGA = R2SCAN
LUSE_VDW = True
BPARAM = 11.95
CPARAM = 0.0093
ICHARG = 11
LOPTICS = True
OMEGAMAX = 120
NEDOS = 12001
CSHIFT = 1e-06
```

#### Convergence

On the 3×1×1 mesh VASP's real part begins with the static tensor:

```
  frequency dependent      REAL DIELECTRIC FUNCTION (independent particle, no local field effects) density-density
     E(ev)        X           Y           Z
    0.000000    2.344604    2.367377    2.494155
```

On the 4×2×1 mesh VASP's real part begins with the static tensor:

```
  frequency dependent      REAL DIELECTRIC FUNCTION (independent particle, no local field effects) density-density
     E(ev)        X           Y           Z
    0.000000    2.339538    2.341482    2.493191
```

| Mesh | Distinct points | Bands | Complete to (eV) | Least direct gap (eV) | ε₁(0) along x | Along y | Along z | Mean |
| --- | --- | --- | --- | --- | --- | --- | --- | --- |
| 3×1×1 | 2 | 600 | 25.77 | 2.333 | 2.345 | 2.367 | 2.494 | 2.402 |
| 4×2×1 | 6 | 600 | 25.77 | 2.333 | 2.339 | 2.341 | 2.493 | 2.391 |

A run is complete up to its top band's lowest level, measured from the valence top. VASP rounds the number of bands up to suit its processors, so two meshes can have unlike numbers. The finer mesh is the one used from here on. As a check, the static limit was also summed directly from the dipoles at the mesh's points, as ε = 1 + (8π e²/V) Σ w r²/ΔE, where r² is the squared dipole as a mean over x, y and z, with e² = 14.400 eV Å, V = 1331.19 Å³ and w each point's weight with its spins. That gives 2.391, against 2.391 from VASP. Up to 23 eV, where both runs are complete, this sum is 2.355 on the coarser mesh and 2.345 on the finer. The table shows how this sum and the oscillator strengths build up with the transitions' energy.

| Up to (eV) | ε₁(0) so far | Electrons' worth of strength |
| --- | --- | --- |
| 3 | 1.005 | 0.04 |
| 4 | 1.021 | 0.21 |
| 5 | 1.041 | 0.62 |
| 6 | 1.058 | 1.11 |
| 7 | 1.092 | 2.50 |
| 8 | 1.201 | 8.48 |
| 9 | 1.296 | 15.10 |
| 10 | 1.436 | 27.35 |
| 12 | 1.776 | 67.02 |
| 14 | 2.001 | 103.27 |
| 16 | 2.139 | 132.81 |
| 18 | 2.229 | 157.96 |
| 20 | 2.293 | 180.31 |
| 22 | 2.329 | 195.56 |
| 24 | 2.356 | 209.14 |
| 26 | 2.372 | 218.84 |
| 28 | 2.381 | 225.30 |
| 30 | 2.385 | 228.22 |
| all | 2.391 | 237.21 |

A complete set of bands would give about the cell's 448 electrons, so 211 are missing, all in transitions above 25.77 eV. One electron's strength at the energy ΔE adds (4π e² ħ²/mV)/ΔE² = 1.04 eV²/ΔE² to the static permittivity. So the permittivity here is too low, by at most 211 × 1.04/25.77² = 0.33, and by less as far as those transitions lie higher.

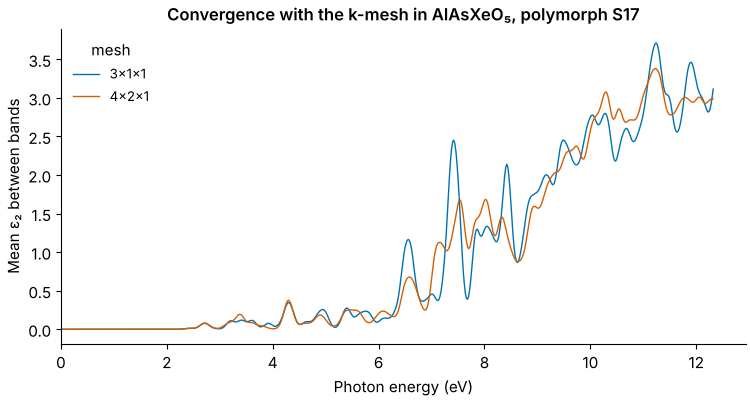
The mean ε₂ of transitions between bands on each k-mesh, as calculated, with no shift and no further smoothing.

#### The gap

The band edges were sought on the finer mesh and in a further run at the held density, at Γ and at the band edges' own points. These are VASP's levels in eV round the gap, where the edges and the least direct gap lie.

```
 spin component 2
 k-point     1 :       0.0000    0.0000    0.0000
  band No.  band energies     occupation
    223      -1.8663      1.00000
    224      -1.8105      1.00000
    225       0.5223      0.00000
    226       0.5252      0.00000
 spin component 2
 k-point     6 :       0.5000    0.5000    0.0000
  band No.  band energies     occupation
    223      -1.8556      1.00000
    224      -1.8511      1.00000
    225       0.5066      0.00000
    226       0.5084      0.00000
```

So r²SCAN+rVV10 has the valence top at Γ, spin 2 and the conduction bottom at (0.5, 0.5, 0), spin 2, and its gap is 0.5066 − (-1.8105) = 2.317 eV. The least direct gap is 2.333 eV, at Γ, spin 2.

A semilocal functional tends to make gaps too narrow, so the levels were calculated again in the hybrid HSE06. A gap needs fewer k-points than a spectrum does. It was run at 500 eV on a 2×2×1 mesh, with the band edges' own points added at no weight where the mesh lacks them. r²SCAN was run first with the same settings and no rVV10, to give the starting orbitals and a gap to compare with.

```
 spin component 1
 k-point     1 :       0.0000    0.0000    0.0000
  band No.  band energies     occupation
    223      -1.8574      1.00000
    224      -1.8064      1.00000
    225       0.5298      0.00000
    226       0.5313      0.00000
 k-point     2 :       0.5000    0.0000    0.0000
  band No.  band energies     occupation
    223      -1.8792      1.00000
    224      -1.8715      1.00000
    225       0.5178      0.00000
    226       0.5183      0.00000
 k-point     3 :       0.0000    0.5000    0.0000
  band No.  band energies     occupation
    223      -1.9511      1.00000
    224      -1.8222      1.00000
    225       0.5299      0.00000
    226       0.5307      0.00000
 k-point     4 :       0.5000    0.5000    0.0000
  band No.  band energies     occupation
    223      -1.8495      1.00000
    224      -1.8461      1.00000
    225       0.5154      0.00000
    226       0.5158      0.00000
 spin component 2
 k-point     1 :       0.0000    0.0000    0.0000
  band No.  band energies     occupation
    223      -1.8580      1.00000
    224      -1.8061      1.00000
    225       0.5232      0.00000
    226       0.5260      0.00000
 k-point     2 :       0.5000    0.0000    0.0000
  band No.  band energies     occupation
    223      -1.8796      1.00000
    224      -1.8693      1.00000
    225       0.5091      0.00000
    226       0.5106      0.00000
 k-point     3 :       0.0000    0.5000    0.0000
  band No.  band energies     occupation
    223      -1.9504      1.00000
    224      -1.8227      1.00000
    225       0.5229      0.00000
    226       0.5253      0.00000
 k-point     4 :       0.5000    0.5000    0.0000
  band No.  band energies     occupation
    223      -1.8493      1.00000
    224      -1.8460      1.00000
    225       0.5068      0.00000
    226       0.5083      0.00000
```

Its gap is 0.5068 − (-1.8061) = 2.313 eV, and its least direct gap among these few points 2.329 eV. The hybrid then took these settings and cycles.

```
ENCUT = 500
NBANDS = 240
ISPIN = 2
GGA = PE
LHFCALC = True
HFSCREEN = 0.20787
PRECFOCK = Fast
```

```
       N       E                     dE             d eps       ncg     rms          rms(c)
DAV:   1    -0.460463566739E+03   -0.46046E+03   -0.14032E+01  5445   0.197E+01    0.142E+01
DAV:   2    -0.460584968317E+03   -0.12140E+00   -0.94939E-01  5460   0.345E+00    0.163E+01
DAV:   3    -0.460574540353E+03    0.10428E-01   -0.58066E-02  6015   0.816E-01    0.131E+01
DAV:   4    -0.460563801961E+03    0.10738E-01   -0.48973E-03  3615   0.250E-01    0.991E+00
DAV:   5    -0.460557620703E+03    0.61813E-02   -0.25664E-03  2805   0.186E-01    0.743E+00
DAV:   6    -0.460554313099E+03    0.33076E-02   -0.15134E-03  2355   0.144E-01    0.555E+00
DAV:   7    -0.460552538469E+03    0.17746E-02   -0.92739E-04  2280   0.152E-01    0.414E+00
DAV:   8    -0.460551584210E+03    0.95426E-03   -0.83951E-04  2310   0.124E-01    0.308E+00
DAV:   9    -0.460551087158E+03    0.49705E-03   -0.53417E-04  2280   0.119E-01
   1 F= -.46055109E+03 E0= -.46055109E+03  d E =-.381158E-17  mag=    -0.0000
```

These are its levels at every point that was run.

```
 spin component 1
 k-point     1 :       0.0000    0.0000    0.0000
  band No.  band energies     occupation
    223      -2.3683      1.00000
    224      -2.2972      1.00000
    225       1.2745      0.00000
    226       1.2759      0.00000
 k-point     2 :       0.5000    0.0000    0.0000
  band No.  band energies     occupation
    223      -2.3878      1.00000
    224      -2.3711      1.00000
    225       1.2612      0.00000
    226       1.2618      0.00000
 k-point     3 :       0.0000    0.5000    0.0000
  band No.  band energies     occupation
    223      -2.4450      1.00000
    224      -2.3298      1.00000
    225       1.2752      0.00000
    226       1.2754      0.00000
 k-point     4 :       0.5000    0.5000    0.0000
  band No.  band energies     occupation
    223      -2.3437      1.00000
    224      -2.3383      1.00000
    225       1.2590      0.00000
    226       1.2596      0.00000
 spin component 2
 k-point     1 :       0.0000    0.0000    0.0000
  band No.  band energies     occupation
    223      -2.3688      1.00000
    224      -2.2971      1.00000
    225       1.2687      0.00000
    226       1.2712      0.00000
 k-point     2 :       0.5000    0.0000    0.0000
  band No.  band energies     occupation
    223      -2.3867      1.00000
    224      -2.3713      1.00000
    225       1.2535      0.00000
    226       1.2549      0.00000
 k-point     3 :       0.0000    0.5000    0.0000
  band No.  band energies     occupation
    223      -2.4447      1.00000
    224      -2.3302      1.00000
    225       1.2688      0.00000
    226       1.2708      0.00000
 k-point     4 :       0.5000    0.5000    0.0000
  band No.  band energies     occupation
    223      -2.3437      1.00000
    224      -2.3383      1.00000
    225       1.2515      0.00000
    226       1.2529      0.00000
```

The valence top lies at Γ in spin 2 and the conduction bottom at (0.5, 0.5, 0) in spin 2, so the gap is 1.2515 − (-2.2971) = 3.549 eV. Among these points the least direct gap is 3.566 eV, at Γ. At the same settings the hybrid thus changes the gap by +1.236 eV. Those settings, with no rVV10, a lower cutoff and fewer points, take the gap from r²SCAN+rVV10's 2.317 to 2.313 eV, which no error bar here covers. Against the gap of the spectrum's own bands, HSE06's lies 3.5486 − 2.3171 = 1.2315 eV higher. Moving all their empty levels up by that puts their least direct gap at 2.333 + 1.232 = 3.56 eV.

These are the gaps within each spin, from the levels of those two runs.

| Spin | r²SCAN (eV) | HSE06 (eV) | Change |
| --- | --- | --- | --- |
| 1 | 2.322 | 3.556 | +1.234 |
| 2 | 2.313 | 3.549 | +1.236 |

For an error bar both were run again on a 2×1×1 mesh. First r²SCAN, then HSE06:

```
 spin component 2
 k-point     1 :       0.0000    0.0000    0.0000
  band No.  band energies     occupation
    223      -1.8548      1.00000
    224      -1.7999      1.00000
    225       0.5250      0.00000
    226       0.5279      0.00000
 spin component 2
 k-point     2 :       0.5000    0.0000    0.0000
  band No.  band energies     occupation
    223      -1.8740      1.00000
    224      -1.8664      1.00000
    225       0.5114      0.00000
    226       0.5130      0.00000
```

```
 spin component 2
 k-point     1 :       0.0000    0.0000    0.0000
  band No.  band energies     occupation
    223      -2.3662      1.00000
    224      -2.3013      1.00000
    225       1.2697      0.00000
    226       1.2723      0.00000
 spin component 2
 k-point     2 :       0.5000    0.0000    0.0000
  band No.  band energies     occupation
    223      -2.3846      1.00000
    224      -2.3662      1.00000
    225       1.2544      0.00000
    226       1.2559      0.00000
```

Here the gaps are 0.5114 − (-1.7999) = 2.311 eV and 1.2544 − (-2.3013) = 3.556 eV, so the hybrid's change is +1.244 eV. HSE06's gaps on the two meshes differ by |3.5486 − 3.5557| = 0.0071 eV.

Heavy atoms' orbitals make up part of the band edges, so r²SCAN was also run with spinors and spin–orbit coupling, self-consistently on a 2×2×1 mesh with the band edges' own points added, and with the spins along z. Without the coupling it gave edges that are already printed above. These are the edges with it, where each level holds one electron.

```
 k-point     1 :       0.0000    0.0000    0.0000
  band No.  band energies     occupation
    445      -1.5230      1.00000
    446      -1.5226      1.00000
    447      -1.4389      1.00000
    448      -1.4387      1.00000
    449       0.5199      0.00000
    450       0.5224      0.00000
    451       0.5262      0.00000
    452       0.5274      0.00000
 k-point     4 :       0.5000    0.5000    0.0000
  band No.  band energies     occupation
    445      -1.6100      1.00000
    446      -1.6099      1.00000
    447      -1.4692      1.00000
    448      -1.4687      1.00000
    449       0.5037      0.00000
    450       0.5053      0.00000
    451       0.5116      0.00000
    452       0.5121      0.00000
```

The gap goes from 0.5068 − (-1.8061) = 2.313 eV to 0.5037 − (-1.4387) = 1.942 eV, a change of -0.371 eV. Added to HSE06's gap, that gives 3.18 eV. The spectrum below leaves the coupling out.

#### Which transitions are allowed

A transition's oscillator strength along an axis is f = ΔE |r|² / (ħ²/2m), with r the dipole between its two states, read from VASP's file WAVEDER. It is added up over degenerate levels, for one spin. ħ²/2m is 3.810 eV Å². Here and below, physical constants are CODATA's. V1 is the highest filled band and C1 the lowest empty one. Here a transition counts as allowed if f reaches 0.05 along some axis, as forbidden if it stays under 0.001, and as weak in between. These are the lowest at the points of the further run, among those from at most the 11 highest filled bands to at most the 7 lowest empty ones, with r²SCAN+rVV10's own energies.

At Γ:

| ΔE (eV) | Spin | From | To | r² along x, y, z (Å²) | f along x | f along y | f along z | Kind |
| --- | --- | --- | --- | --- | --- | --- | --- | --- |
| 2.333 | 2 | V1 (Xe p 100%) | C1 (O p 98%) | 0.0000, 0.0000, 0.0000 | 0.0000 | 0.0000 | 0.0000 | forbidden |
| 2.336 | 2 | V1 (Xe p 100%) | C2 (O p 98%) | 0.0000, 0.0000, 0.0000 | 0.0000 | 0.0000 | 0.0000 | forbidden |
| 2.341 | 1 | V1 (Xe p 100%) | C1+2 (O p 98%) | 0.0000, 0.0001, 0.0011 | 0.0000 | 0.0000 | 0.0007 | forbidden |
| 2.368 | 2 | V1 (Xe p 100%) | C3+4 (O p 98%) | 0.0000, 0.0000, 0.0000 | 0.0000 | 0.0000 | 0.0000 | forbidden |
| 2.379 | 1 | V1 (Xe p 100%) | C3+4 (O p 98%) | 0.0000, 0.0000, 0.0000 | 0.0000 | 0.0000 | 0.0000 | forbidden |
| 2.389 | 2 | V2 (Xe p 92%) | C1 (O p 98%) | 0.0000, 0.0001, 0.0000 | 0.0000 | 0.0000 | 0.0000 | forbidden |
| 2.392 | 2 | V2 (Xe p 92%) | C2 (O p 98%) | 0.0000, 0.0001, 0.0000 | 0.0000 | 0.0001 | 0.0000 | forbidden |
| 2.396 | 1 | V2 (Xe p 92%) | C1+2 (O p 98%) | 0.0000, 0.0001, 0.0000 | 0.0000 | 0.0001 | 0.0000 | forbidden |
| 2.424 | 2 | V2 (Xe p 92%) | C3+4 (O p 98%) | 0.0001, 0.0000, 0.0000 | 0.0001 | 0.0000 | 0.0000 | forbidden |
| 2.429 | 2 | V3 (Xe p 99%) | C1 (O p 98%) | 0.0000, 0.0000, 0.0000 | 0.0000 | 0.0000 | 0.0000 | forbidden |
| 2.432 | 2 | V3 (Xe p 99%) | C2 (O p 98%) | 0.0000, 0.0000, 0.0000 | 0.0000 | 0.0000 | 0.0000 | forbidden |
| 2.434 | 1 | V2 (Xe p 92%) | C3+4 (O p 98%) | 0.0041, 0.0000, 0.0000 | 0.0026 | 0.0000 | 0.0000 | weak |

The lowest transition, at Γ, goes from Xe p 100% to O p 98%. It is forbidden. None of the transitions listed is allowed.

#### The spectrum

These are rows of VASP's imaginary part, every 0.1 eV and then every 0.5, on the 4×2×1 mesh, from just under the gap, before any shift.

```
  frequency dependent IMAGINARY DIELECTRIC FUNCTION (independent particle, no local field effects) density-density
     E(ev)      X         Y         Z
    2.100000    0.000001    0.000001    0.000005
    2.200000    0.000125    0.000075    0.000504
    2.300000    0.002118    0.001044    0.008534
    2.400000    0.007061    0.003331    0.024036
    2.500000    0.010517    0.007360    0.020027
    2.600000    0.034482    0.035783    0.040805
    2.700000    0.064240    0.066773    0.106340
    2.800000    0.038719    0.036064    0.087982
    2.900000    0.011165    0.009677    0.027688
    3.000000    0.022606    0.016059    0.011220
    3.100000    0.094578    0.062534    0.016846
    3.200000    0.111122    0.109758    0.059149
    3.300000    0.129758    0.183413    0.122222
    3.400000    0.192555    0.239522    0.138637
    3.500000    0.081367    0.092797    0.145407
    3.600000    0.059463    0.029934    0.175172
    3.700000    0.062090    0.029678    0.084648
    3.800000    0.059606    0.038047    0.032718
    3.900000    0.024872    0.021425    0.018535
    4.000000    0.006137    0.007850    0.005099
    4.100000    0.015445    0.022617    0.049423
    4.200000    0.099131    0.117834    0.377517
    4.300000    0.246049    0.246550    0.635160
    4.400000    0.191861    0.162061    0.239874
    4.500000    0.047518    0.037916    0.106987
    4.600000    0.023691    0.030737    0.177022
    4.700000    0.061427    0.068659    0.119689
    4.800000    0.175123    0.162377    0.066020
    4.900000    0.263343    0.251175    0.050299
    5.000000    0.140289    0.157829    0.081516
    5.100000    0.035948    0.040663    0.072164
    5.200000    0.013600    0.018321    0.122480
    5.300000    0.020023    0.048731    0.403022
    5.400000    0.051673    0.103410    0.579704
    5.500000    0.103778    0.069400    0.569417
    5.600000    0.119624    0.082018    0.524772
    5.700000    0.082858    0.102699    0.309809
    5.800000    0.060581    0.061032    0.139715
    5.900000    0.121375    0.078693    0.160901
    6.000000    0.208430    0.134349    0.268942
    6.100000    0.210510    0.166651    0.323709
    6.200000    0.184410    0.138604    0.258578
    6.300000    0.159214    0.175473    0.159399
    6.400000    0.311080    0.351859    0.270300
    6.500000    0.642833    0.747720    0.433349
    6.600000    0.729585    0.785100    0.517470
    6.700000    0.633388    0.429730    0.551218
    6.800000    0.382907    0.289037    0.317006
    6.900000    0.256942    0.287763    0.220343
    7.000000    0.483764    0.983880    0.438824
    7.100000    0.876563    1.524124    0.916095
    7.200000    1.193897    1.100880    1.081247
    7.300000    1.384324    0.680881    0.974019
    7.400000    1.358827    0.976490    1.388950
    7.500000    1.318200    1.437077    2.104890
    7.600000    1.020676    1.141219    2.265752
    7.700000    0.635295    0.653528    1.805796
    7.800000    0.781884    0.836378    2.407664
    7.900000    0.799796    0.994400    2.655483
    8.000000    0.992128    0.903008    3.097079
    8.100000    1.135831    0.820506    2.508542
    8.200000    1.126882    0.980055    1.518670
    8.300000    1.236139    1.199414    1.880882
    8.400000    1.087736    1.172114    1.680770
    8.500000    0.873092    0.949127    1.316395
    8.600000    0.953081    0.780554    0.927401
    8.700000    1.036482    0.870833    0.837895
    8.800000    1.278064    1.358248    0.957070
    8.900000    1.696290    1.821554    1.173527
    9.000000    1.791987    1.713157    1.204002
    9.100000    1.840924    1.857740    1.325716
    9.200000    2.200023    1.860262    1.595806
    9.300000    2.005999    2.372668    1.642638
    9.400000    1.895421    2.485713    1.823150
    9.500000    2.314708    2.190841    2.148273
    9.600000    2.355256    2.180988    2.364065
    9.700000    2.046790    2.116756    2.897910
    9.800000    1.734055    1.986212    3.159383
    9.900000    1.785695    1.999357    2.967623
   10.000000    2.334429    2.295148    3.121762
   10.100000    2.699456    2.591361    2.990706
   10.200000    2.715571    2.924758    3.089851
   10.300000    2.669173    3.061346    3.508936
   10.400000    2.449864    2.732661    3.151323
   10.500000    2.950382    2.687734    2.805909
   10.600000    2.761265    2.468987    3.063712
   10.700000    2.482880    2.315271    3.285345
   10.800000    2.562589    2.625607    2.936405
   10.900000    2.607629    2.916226    2.823171
   11.000000    2.533266    3.388253    3.205337
   11.100000    2.927098    3.302357    3.433931
   11.200000    3.471920    3.264266    3.364815
   11.300000    3.616506    3.226905    3.086794
   11.400000    3.120112    3.225737    2.572723
   11.500000    2.562180    3.282037    2.517972
   11.600000    2.618536    2.883720    2.958331
   11.700000    2.927952    2.761026    3.156895
   11.800000    3.006312    3.061528    2.952993
   11.900000    3.015147    3.024448    2.825045
   12.000000    2.851258    2.769054    3.322043
   12.100000    2.628107    2.616602    3.715851
   12.200000    2.695478    2.596210    3.544649
   12.300000    2.654197    2.475753    3.840980
   12.500000    2.590537    2.620062    3.199264
   13.000000    2.070008    1.847950    1.951262
   13.500000    2.080249    1.735102    1.673607
   14.000000    2.154694    1.885805    1.747220
   14.500000    1.865825    1.855164    1.216627
   15.000000    1.544747    1.736666    1.381036
   15.500000    2.081123    2.261528    1.066318
   16.000000    1.204701    1.261146    1.057343
   16.500000    1.045928    1.048422    1.896297
   17.000000    1.004926    1.110097    2.063921
   17.500000    1.059525    1.025485    1.431689
   18.000000    1.006217    0.928175    1.193147
   18.500000    0.975839    0.980889    0.896093
   19.000000    0.888161    0.926460    0.930603
   19.500000    0.847879    0.856773    1.192003
   20.000000    0.854808    0.819590    0.839938
   20.500000    0.588154    0.582930    0.567037
   21.000000    0.571949    0.552664    0.495373
   21.500000    0.632727    0.605079    0.505133
   22.000000    0.636839    0.626169    0.521079
   22.500000    0.539326    0.549658    0.469625
   23.000000    0.513926    0.518906    0.496672
   23.500000    0.393832    0.422473    0.392533
```

Every transition under 30 eV was moved up by the 1.232 eV that brings the gap to HSE06's, with its dipole kept, and ε₁ was found again. That takes the mean static permittivity from 2.39 to 2.25, with principal values from 2.21 to 2.34.

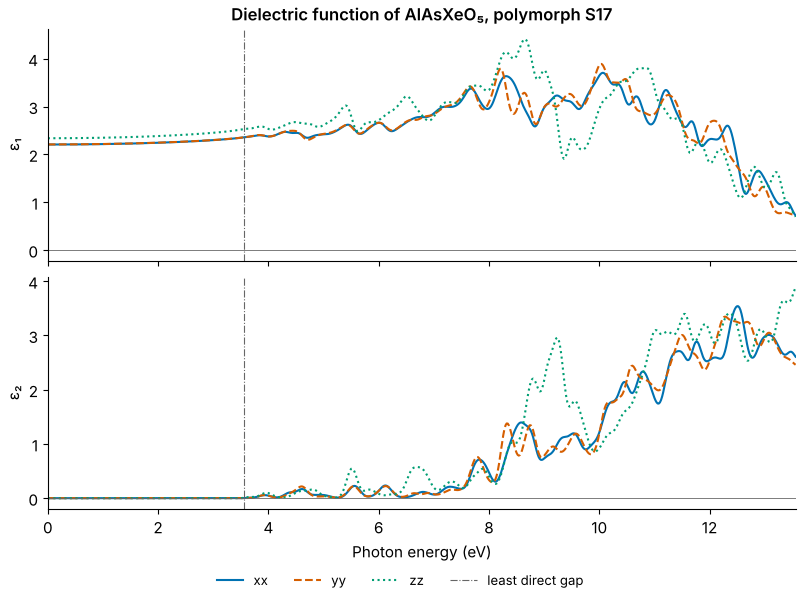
The real (top) and imaginary (bottom) diagonal parts of the dielectric tensor from independent transitions in r²SCAN+rVV10, moved up by 1.23 eV to HSE06's gap, smoothed by 0.05 eV.

The table gives the tensor that results, in the axes above, each value as a mean over 0.02 eV. The complex index is n + ik = √ε, the absorption coefficient is α = 4πk/λ, and the reflectance face on is |(√ε − 1)/(√ε + 1)|². In the table n, k and α are those of the mean of the tensor's diagonal, and R is the mean over its three principal polarisations.

| Energy (eV) | ε₁ xx | ε₁ yy | ε₁ zz | ε₁ xy | ε₁ xz | ε₁ yz | ε₂ xx | ε₂ yy | ε₂ zz | ε₂ xy | ε₂ xz | ε₂ yz | n | k | α (1/µm) | R (%) |
| --- | --- | --- | --- | --- | --- | --- | --- | --- | --- | --- | --- | --- | --- | --- | --- | --- |
| 0.0 | 2.21 | 2.21 | 2.34 | 0.00 | 0.00 | 0.00 | 0.00 | 0.00 | 0.00 | 0.00 | 0.00 | 0.00 | 1.500 | 0.000 | 0.00 | 4.0 |
| 0.5 | 2.21 | 2.21 | 2.34 | 0.00 | 0.00 | 0.00 | 0.00 | 0.00 | 0.00 | 0.00 | 0.00 | 0.00 | 1.501 | 0.000 | 0.00 | 4.0 |
| 1.0 | 2.21 | 2.22 | 2.35 | 0.00 | 0.00 | 0.00 | 0.00 | 0.00 | 0.00 | 0.00 | 0.00 | 0.00 | 1.503 | 0.000 | 0.00 | 4.0 |
| 1.5 | 2.23 | 2.23 | 2.36 | 0.00 | 0.00 | 0.00 | 0.00 | 0.00 | 0.00 | 0.00 | 0.00 | 0.00 | 1.507 | 0.000 | 0.00 | 4.1 |
| 2.0 | 2.24 | 2.24 | 2.38 | 0.00 | 0.00 | 0.00 | 0.00 | 0.00 | 0.00 | 0.00 | 0.00 | 0.00 | 1.513 | 0.000 | 0.00 | 4.2 |
| 2.5 | 2.27 | 2.27 | 2.41 | 0.00 | 0.00 | 0.00 | 0.00 | 0.00 | 0.00 | 0.00 | 0.00 | 0.00 | 1.521 | 0.000 | 0.00 | 4.3 |
| 2.6 | 2.27 | 2.27 | 2.42 | 0.00 | 0.00 | 0.00 | 0.00 | 0.00 | 0.00 | 0.00 | 0.00 | 0.00 | 1.523 | 0.000 | 0.00 | 4.3 |
| 2.7 | 2.28 | 2.28 | 2.43 | 0.00 | 0.00 | 0.00 | 0.00 | 0.00 | 0.00 | 0.00 | 0.00 | 0.00 | 1.525 | 0.000 | 0.00 | 4.3 |
| 2.8 | 2.28 | 2.29 | 2.43 | 0.00 | 0.00 | 0.00 | 0.00 | 0.00 | 0.00 | 0.00 | 0.00 | 0.00 | 1.528 | 0.000 | 0.00 | 4.4 |
| 2.9 | 2.29 | 2.29 | 2.44 | 0.00 | 0.00 | 0.00 | 0.00 | 0.00 | 0.00 | 0.00 | 0.00 | 0.00 | 1.530 | 0.000 | 0.00 | 4.4 |
| 3.0 | 2.30 | 2.30 | 2.45 | 0.00 | 0.00 | 0.00 | 0.00 | 0.00 | 0.00 | 0.00 | 0.00 | 0.00 | 1.533 | 0.000 | 0.00 | 4.4 |
| 3.1 | 2.31 | 2.31 | 2.46 | 0.00 | 0.00 | 0.00 | 0.00 | 0.00 | 0.00 | 0.00 | 0.00 | 0.00 | 1.535 | 0.000 | 0.00 | 4.5 |
| 3.2 | 2.31 | 2.32 | 2.47 | 0.00 | 0.00 | 0.00 | 0.00 | 0.00 | 0.00 | 0.00 | 0.00 | 0.00 | 1.538 | 0.000 | 0.00 | 4.5 |
| 3.3 | 2.32 | 2.32 | 2.48 | 0.00 | 0.00 | 0.00 | 0.00 | 0.00 | 0.00 | 0.00 | 0.00 | 0.00 | 1.542 | 0.000 | 0.00 | 4.5 |
| 3.4 | 2.33 | 2.34 | 2.50 | 0.00 | 0.00 | 0.00 | 0.00 | 0.00 | 0.00 | 0.00 | 0.00 | 0.00 | 1.546 | 0.000 | 0.00 | 4.6 |
| 3.5 | 2.35 | 2.35 | 2.52 | 0.00 | 0.00 | 0.00 | 0.00 | 0.00 | 0.00 | 0.00 | 0.00 | 0.00 | 1.551 | 0.000 | 0.00 | 4.7 |
| 3.6 | 2.36 | 2.36 | 2.54 | 0.00 | 0.00 | 0.00 | 0.01 | 0.00 | 0.02 | 0.00 | 0.00 | 0.00 | 1.555 | 0.003 | 0.11 | 4.7 |
| 3.7 | 2.38 | 2.38 | 2.54 | 0.00 | 0.00 | 0.00 | 0.01 | 0.01 | 0.02 | 0.00 | 0.00 | 0.00 | 1.560 | 0.004 | 0.15 | 4.8 |
| 3.8 | 2.40 | 2.41 | 2.58 | 0.00 | 0.00 | 0.00 | 0.02 | 0.02 | 0.03 | 0.00 | 0.00 | 0.00 | 1.569 | 0.008 | 0.31 | 4.9 |
| 3.9 | 2.40 | 2.40 | 2.59 | 0.00 | 0.00 | 0.00 | 0.06 | 0.06 | 0.09 | 0.00 | 0.00 | 0.00 | 1.569 | 0.022 | 0.88 | 4.9 |
| 4.0 | 2.37 | 2.37 | 2.52 | 0.00 | 0.00 | 0.00 | 0.05 | 0.05 | 0.11 | 0.00 | 0.00 | 0.00 | 1.556 | 0.022 | 0.89 | 4.7 |
| 4.1 | 2.39 | 2.39 | 2.51 | 0.00 | 0.00 | 0.00 | 0.02 | 0.01 | 0.04 | 0.00 | 0.00 | 0.00 | 1.559 | 0.008 | 0.32 | 4.8 |
| 4.2 | 2.44 | 2.43 | 2.56 | 0.00 | 0.00 | 0.00 | 0.01 | 0.01 | 0.01 | 0.00 | 0.00 | 0.00 | 1.574 | 0.004 | 0.17 | 5.0 |
| 4.3 | 2.48 | 2.48 | 2.61 | 0.00 | 0.00 | 0.00 | 0.07 | 0.04 | 0.01 | 0.00 | 0.00 | 0.00 | 1.589 | 0.013 | 0.58 | 5.2 |
| 4.4 | 2.44 | 2.49 | 2.66 | 0.00 | 0.00 | 0.00 | 0.12 | 0.10 | 0.04 | 0.00 | 0.00 | 0.00 | 1.592 | 0.027 | 1.20 | 5.2 |
| 4.5 | 2.46 | 2.50 | 2.68 | 0.00 | 0.00 | 0.00 | 0.11 | 0.15 | 0.10 | 0.00 | 0.00 | 0.00 | 1.596 | 0.038 | 1.75 | 5.3 |
| 4.6 | 2.42 | 2.41 | 2.65 | 0.00 | 0.00 | 0.00 | 0.19 | 0.24 | 0.14 | 0.00 | 0.00 | 0.00 | 1.580 | 0.061 | 2.83 | 5.1 |
| 4.7 | 2.33 | 2.28 | 2.64 | 0.00 | 0.00 | 0.00 | 0.12 | 0.14 | 0.14 | 0.00 | 0.00 | 0.00 | 1.555 | 0.042 | 2.02 | 4.7 |
| 4.8 | 2.38 | 2.34 | 2.62 | 0.00 | 0.00 | 0.00 | 0.06 | 0.04 | 0.17 | 0.00 | 0.00 | -0.01 | 1.565 | 0.028 | 1.37 | 4.9 |
| 4.9 | 2.41 | 2.40 | 2.56 | 0.00 | 0.00 | 0.01 | 0.06 | 0.03 | 0.12 | 0.00 | 0.00 | 0.00 | 1.567 | 0.023 | 1.12 | 4.9 |
| 5.0 | 2.42 | 2.43 | 2.61 | 0.00 | 0.00 | 0.00 | 0.06 | 0.04 | 0.04 | 0.00 | 0.00 | 0.01 | 1.577 | 0.015 | 0.74 | 5.0 |
| 5.1 | 2.42 | 2.44 | 2.68 | 0.00 | 0.00 | 0.00 | 0.04 | 0.03 | 0.02 | 0.00 | 0.00 | 0.00 | 1.586 | 0.010 | 0.50 | 5.1 |
| 5.2 | 2.47 | 2.48 | 2.75 | 0.00 | 0.00 | 0.00 | 0.01 | 0.01 | 0.01 | 0.00 | 0.00 | 0.00 | 1.602 | 0.003 | 0.15 | 5.4 |
| 5.3 | 2.53 | 2.55 | 2.89 | 0.00 | 0.00 | 0.00 | 0.01 | 0.01 | 0.02 | 0.00 | 0.00 | 0.00 | 1.630 | 0.004 | 0.23 | 5.7 |
| 5.4 | 2.62 | 2.63 | 3.08 | 0.00 | 0.00 | 0.00 | 0.06 | 0.08 | 0.23 | 0.00 | 0.00 | 0.00 | 1.666 | 0.037 | 2.04 | 6.3 |
| 5.5 | 2.62 | 2.60 | 2.82 | 0.00 | 0.00 | 0.00 | 0.21 | 0.22 | 0.63 | 0.00 | 0.00 | -0.01 | 1.641 | 0.108 | 6.00 | 6.1 |
| 5.6 | 2.45 | 2.43 | 2.42 | 0.00 | 0.00 | 0.01 | 0.24 | 0.21 | 0.37 | 0.00 | 0.00 | 0.00 | 1.563 | 0.088 | 4.98 | 4.9 |
| 5.7 | 2.42 | 2.44 | 2.58 | 0.00 | 0.00 | 0.00 | 0.08 | 0.06 | 0.11 | 0.00 | 0.00 | 0.00 | 1.574 | 0.026 | 1.53 | 5.0 |
| 5.8 | 2.52 | 2.54 | 2.69 | 0.00 | 0.00 | 0.00 | 0.02 | 0.03 | 0.17 | 0.00 | 0.00 | 0.00 | 1.607 | 0.022 | 1.32 | 5.4 |
| 5.9 | 2.61 | 2.62 | 2.66 | 0.00 | 0.00 | 0.00 | 0.05 | 0.05 | 0.14 | 0.00 | 0.00 | 0.00 | 1.622 | 0.025 | 1.47 | 5.6 |
| 6.0 | 2.68 | 2.67 | 2.71 | 0.00 | 0.00 | 0.00 | 0.13 | 0.13 | 0.08 | 0.00 | 0.00 | 0.00 | 1.640 | 0.034 | 2.08 | 5.9 |
| 6.1 | 2.61 | 2.62 | 2.80 | 0.00 | 0.00 | 0.00 | 0.26 | 0.24 | 0.05 | 0.00 | 0.00 | 0.00 | 1.637 | 0.055 | 3.40 | 5.9 |
| 6.2 | 2.47 | 2.50 | 2.89 | 0.00 | 0.00 | 0.00 | 0.19 | 0.20 | 0.07 | 0.00 | 0.00 | 0.00 | 1.619 | 0.047 | 2.97 | 5.6 |
| 6.3 | 2.50 | 2.51 | 2.95 | 0.00 | 0.00 | 0.00 | 0.06 | 0.07 | 0.08 | 0.00 | 0.00 | 0.00 | 1.629 | 0.021 | 1.32 | 5.7 |
| 6.4 | 2.59 | 2.60 | 3.09 | 0.00 | 0.00 | 0.00 | 0.02 | 0.02 | 0.09 | 0.00 | 0.00 | 0.00 | 1.662 | 0.013 | 0.84 | 6.2 |
| 6.5 | 2.67 | 2.69 | 3.25 | 0.00 | 0.00 | 0.01 | 0.02 | 0.03 | 0.29 | 0.00 | 0.00 | 0.00 | 1.695 | 0.034 | 2.22 | 6.7 |
| 6.6 | 2.74 | 2.73 | 3.12 | 0.00 | 0.00 | 0.00 | 0.04 | 0.09 | 0.56 | 0.00 | 0.00 | 0.00 | 1.693 | 0.068 | 4.57 | 6.7 |
| 6.7 | 2.78 | 2.71 | 2.94 | 0.00 | 0.00 | 0.00 | 0.09 | 0.09 | 0.58 | 0.00 | 0.00 | -0.01 | 1.678 | 0.075 | 5.08 | 6.5 |
| 6.8 | 2.78 | 2.78 | 2.80 | 0.00 | 0.00 | 0.01 | 0.12 | 0.07 | 0.55 | 0.00 | 0.00 | 0.00 | 1.670 | 0.074 | 5.11 | 6.4 |
| 6.9 | 2.78 | 2.80 | 2.68 | 0.00 | 0.00 | 0.01 | 0.10 | 0.11 | 0.39 | 0.00 | 0.00 | 0.01 | 1.660 | 0.059 | 4.14 | 6.2 |
| 7.0 | 2.85 | 2.83 | 2.78 | 0.00 | 0.00 | 0.00 | 0.06 | 0.07 | 0.17 | 0.00 | 0.00 | 0.01 | 1.679 | 0.030 | 2.10 | 6.4 |
| 7.1 | 2.96 | 2.92 | 2.98 | 0.00 | 0.00 | 0.00 | 0.09 | 0.07 | 0.14 | 0.00 | 0.00 | 0.00 | 1.718 | 0.029 | 2.08 | 7.0 |
| 7.2 | 3.00 | 3.00 | 3.10 | 0.00 | 0.00 | 0.00 | 0.19 | 0.11 | 0.23 | 0.00 | 0.00 | 0.01 | 1.742 | 0.051 | 3.73 | 7.4 |
| 7.3 | 2.98 | 3.03 | 3.09 | 0.00 | 0.00 | 0.00 | 0.22 | 0.17 | 0.32 | 0.00 | 0.00 | 0.00 | 1.743 | 0.067 | 4.97 | 7.4 |
| 7.4 | 3.01 | 3.07 | 3.06 | 0.00 | 0.00 | 0.01 | 0.19 | 0.15 | 0.29 | 0.00 | 0.00 | 0.01 | 1.746 | 0.060 | 4.51 | 7.4 |
| 7.5 | 3.11 | 3.20 | 3.14 | 0.00 | 0.00 | 0.00 | 0.16 | 0.16 | 0.18 | 0.00 | 0.00 | 0.01 | 1.776 | 0.047 | 3.56 | 7.8 |
| 7.6 | 3.32 | 3.39 | 3.37 | 0.00 | 0.00 | 0.01 | 0.23 | 0.27 | 0.21 | 0.00 | 0.00 | 0.01 | 1.834 | 0.064 | 4.95 | 8.7 |
| 7.7 | 3.41 | 3.44 | 3.44 | 0.00 | 0.00 | -0.01 | 0.54 | 0.63 | 0.40 | 0.00 | 0.00 | 0.03 | 1.857 | 0.142 | 11.05 | 9.2 |
| 7.8 | 3.18 | 3.10 | 3.45 | 0.00 | 0.00 | -0.03 | 0.74 | 0.82 | 0.47 | 0.00 | 0.00 | 0.01 | 1.811 | 0.186 | 14.72 | 8.8 |
| 7.9 | 2.99 | 2.88 | 3.37 | 0.00 | 0.00 | -0.02 | 0.68 | 0.54 | 0.59 | 0.00 | 0.00 | 0.00 | 1.764 | 0.170 | 13.64 | 8.0 |
| 8.0 | 2.92 | 3.08 | 3.30 | 0.00 | 0.00 | -0.01 | 0.48 | 0.32 | 0.40 | 0.00 | 0.00 | -0.01 | 1.764 | 0.112 | 9.11 | 7.8 |
| 8.1 | 3.15 | 3.41 | 3.57 | 0.00 | 0.00 | 0.00 | 0.27 | 0.25 | 0.23 | 0.00 | 0.00 | 0.00 | 1.839 | 0.068 | 5.61 | 8.8 |
| 8.2 | 3.52 | 3.92 | 3.97 | 0.00 | 0.00 | 0.01 | 0.38 | 0.70 | 0.34 | 0.00 | 0.00 | -0.01 | 1.954 | 0.121 | 10.04 | 10.6 |
| 8.3 | 3.66 | 3.47 | 4.19 | 0.00 | 0.00 | 0.01 | 0.76 | 1.49 | 0.76 | 0.01 | 0.00 | 0.02 | 1.959 | 0.256 | 21.54 | 11.3 |
| 8.4 | 3.60 | 2.83 | 4.02 | -0.01 | 0.00 | -0.03 | 1.07 | 1.23 | 1.07 | 0.00 | 0.00 | 0.04 | 1.889 | 0.298 | 25.33 | 10.5 |
| 8.5 | 3.39 | 2.87 | 4.00 | 0.00 | 0.00 | -0.05 | 1.33 | 0.77 | 0.98 | -0.01 | 0.00 | 0.00 | 1.870 | 0.275 | 23.68 | 10.0 |
| 8.6 | 3.05 | 3.31 | 4.39 | 0.00 | 0.00 | -0.04 | 1.43 | 0.83 | 1.19 | 0.00 | 0.00 | -0.04 | 1.917 | 0.300 | 26.14 | 10.9 |
| 8.7 | 2.86 | 3.25 | 4.42 | 0.00 | 0.00 | 0.00 | 1.31 | 1.32 | 1.90 | 0.00 | 0.00 | -0.05 | 1.914 | 0.395 | 34.82 | 11.4 |
| 8.8 | 2.55 | 2.64 | 3.78 | 0.00 | 0.00 | 0.02 | 1.19 | 1.35 | 2.31 | 0.00 | 0.00 | -0.01 | 1.788 | 0.452 | 40.30 | 10.2 |
| 8.9 | 2.67 | 2.66 | 3.46 | 0.00 | 0.00 | -0.03 | 0.68 | 0.73 | 1.91 | 0.00 | 0.00 | -0.02 | 1.741 | 0.318 | 28.70 | 8.6 |
| 9.0 | 3.01 | 3.02 | 3.89 | 0.00 | 0.00 | 0.05 | 0.74 | 0.78 | 2.14 | 0.00 | 0.00 | -0.07 | 1.848 | 0.329 | 30.05 | 10.1 |
| 9.1 | 3.09 | 3.09 | 3.46 | 0.00 | 0.01 | 0.08 | 0.80 | 0.93 | 2.61 | 0.00 | 0.00 | 0.05 | 1.835 | 0.393 | 36.26 | 10.6 |
| 9.2 | 3.25 | 2.97 | 3.16 | 0.00 | 0.01 | 0.01 | 0.91 | 0.96 | 2.95 | 0.01 | 0.01 | 0.07 | 1.822 | 0.441 | 41.15 | 11.1 |
| 9.3 | 3.20 | 3.07 | 2.01 | -0.02 | -0.01 | -0.07 | 1.12 | 0.82 | 2.89 | -0.01 | 0.02 | 0.11 | 1.726 | 0.467 | 43.99 | 11.0 |
| 9.4 | 3.11 | 3.25 | 1.88 | 0.01 | -0.03 | -0.19 | 1.12 | 0.92 | 1.71 | -0.03 | 0.00 | -0.02 | 1.697 | 0.369 | 35.11 | 9.0 |
| 9.5 | 3.12 | 3.28 | 2.49 | 0.02 | -0.01 | -0.07 | 1.20 | 1.13 | 1.73 | 0.00 | -0.04 | -0.19 | 1.763 | 0.383 | 36.89 | 9.6 |
| 9.6 | 2.92 | 3.07 | 2.15 | 0.02 | 0.03 | 0.10 | 1.18 | 1.22 | 1.80 | 0.01 | -0.02 | -0.12 | 1.698 | 0.413 | 40.14 | 9.2 |
| 9.7 | 3.00 | 2.98 | 2.09 | -0.01 | 0.02 | 0.09 | 0.90 | 1.02 | 1.43 | 0.02 | 0.00 | -0.01 | 1.673 | 0.333 | 32.77 | 8.1 |
| 9.8 | 3.29 | 3.17 | 2.20 | -0.01 | 0.02 | 0.03 | 0.91 | 0.81 | 1.04 | -0.02 | 0.02 | 0.01 | 1.720 | 0.267 | 26.57 | 8.0 |
| 9.9 | 3.44 | 3.54 | 2.61 | 0.03 | -0.02 | 0.02 | 1.02 | 0.82 | 0.83 | 0.00 | 0.03 | 0.01 | 1.805 | 0.247 | 24.75 | 8.9 |
| 10.0 | 3.67 | 3.93 | 2.97 | 0.00 | -0.03 | -0.01 | 1.18 | 1.14 | 0.90 | 0.04 | 0.00 | -0.01 | 1.897 | 0.283 | 28.69 | 10.4 |
| 10.1 | 3.73 | 3.81 | 3.18 | -0.03 | 0.01 | 0.00 | 1.58 | 1.75 | 1.11 | 0.01 | -0.02 | -0.06 | 1.928 | 0.383 | 39.25 | 11.5 |
| 10.2 | 3.48 | 3.48 | 3.21 | -0.03 | 0.01 | 0.07 | 1.80 | 1.75 | 1.21 | 0.01 | 0.02 | -0.07 | 1.889 | 0.420 | 43.44 | 11.4 |
| 10.3 | 3.46 | 3.52 | 3.42 | -0.06 | -0.03 | 0.13 | 1.77 | 1.81 | 1.26 | -0.05 | 0.00 | 0.00 | 1.909 | 0.422 | 44.10 | 11.7 |
| 10.4 | 3.45 | 3.48 | 3.54 | 0.05 | 0.00 | 0.10 | 2.11 | 1.86 | 1.53 | -0.08 | -0.03 | 0.08 | 1.928 | 0.475 | 50.06 | 12.4 |
| 10.5 | 3.00 | 3.66 | 3.52 | 0.07 | 0.02 | 0.05 | 2.15 | 2.17 | 1.63 | 0.01 | -0.01 | 0.11 | 1.913 | 0.518 | 55.09 | 12.7 |
| 10.6 | 3.11 | 3.14 | 3.69 | 0.04 | 0.01 | -0.04 | 1.85 | 2.53 | 1.74 | 0.03 | 0.01 | 0.12 | 1.898 | 0.537 | 57.74 | 12.7 |
| 10.7 | 3.26 | 2.89 | 3.81 | 0.01 | -0.01 | -0.07 | 2.19 | 2.24 | 2.04 | 0.05 | 0.00 | 0.02 | 1.908 | 0.565 | 61.26 | 13.1 |
| 10.8 | 2.88 | 2.89 | 3.78 | -0.04 | 0.00 | -0.01 | 2.39 | 2.20 | 2.31 | 0.04 | -0.02 | 0.01 | 1.886 | 0.610 | 66.81 | 13.4 |
| 10.9 | 2.61 | 2.82 | 3.84 | -0.05 | 0.04 | -0.04 | 2.15 | 2.15 | 2.70 | -0.02 | 0.00 | 0.04 | 1.866 | 0.625 | 69.10 | 13.2 |
| 11.0 | 2.64 | 2.82 | 3.37 | 0.00 | 0.01 | -0.03 | 1.83 | 2.03 | 3.18 | -0.03 | 0.05 | -0.01 | 1.832 | 0.641 | 71.51 | 13.0 |
| 11.1 | 3.08 | 3.02 | 3.01 | -0.01 | -0.04 | -0.01 | 1.68 | 1.96 | 2.99 | -0.01 | 0.03 | 0.00 | 1.842 | 0.600 | 67.45 | 12.8 |
| 11.2 | 3.42 | 3.25 | 2.95 | 0.00 | -0.04 | -0.02 | 2.15 | 2.18 | 3.08 | -0.03 | -0.03 | -0.02 | 1.904 | 0.649 | 73.66 | 14.1 |
| 11.3 | 3.19 | 3.23 | 2.71 | 0.02 | 0.02 | 0.02 | 2.63 | 2.51 | 3.04 | 0.00 | -0.03 | -0.03 | 1.888 | 0.722 | 82.70 | 14.9 |
| 11.4 | 2.86 | 3.11 | 2.76 | 0.01 | 0.03 | 0.07 | 2.70 | 2.81 | 3.01 | -0.02 | 0.01 | 0.01 | 1.868 | 0.760 | 87.84 | 15.1 |
| 11.5 | 2.62 | 2.68 | 2.71 | 0.04 | -0.01 | 0.06 | 2.74 | 3.08 | 3.36 | 0.02 | 0.04 | 0.10 | 1.835 | 0.834 | 97.16 | 15.9 |
| 11.6 | 2.55 | 2.30 | 2.02 | -0.02 | -0.04 | -0.06 | 2.46 | 2.83 | 3.39 | 0.03 | -0.02 | 0.18 | 1.729 | 0.836 | 98.33 | 15.2 |
| 11.7 | 2.79 | 2.32 | 2.08 | -0.02 | 0.01 | -0.23 | 2.77 | 2.67 | 2.82 | -0.02 | -0.03 | 0.06 | 1.738 | 0.791 | 93.85 | 14.5 |
| 11.8 | 2.20 | 2.18 | 2.33 | 0.04 | 0.00 | -0.15 | 2.93 | 2.59 | 2.98 | -0.01 | 0.00 | -0.11 | 1.710 | 0.829 | 99.10 | 14.8 |
| 11.9 | 2.18 | 2.38 | 2.15 | 0.01 | 0.00 | -0.07 | 2.50 | 2.29 | 3.26 | 0.05 | -0.01 | -0.11 | 1.692 | 0.793 | 95.67 | 14.1 |
| 12.0 | 2.34 | 2.70 | 1.74 | -0.05 | 0.01 | -0.06 | 2.55 | 2.53 | 3.07 | 0.02 | -0.01 | -0.12 | 1.702 | 0.798 | 97.05 | 14.5 |
| 12.1 | 2.31 | 2.71 | 1.96 | -0.03 | 0.02 | -0.01 | 2.61 | 2.82 | 2.78 | -0.03 | -0.01 | -0.17 | 1.720 | 0.796 | 97.62 | 14.4 |
| 12.2 | 2.33 | 2.61 | 2.17 | 0.01 | 0.02 | 0.11 | 2.54 | 3.25 | 3.07 | -0.01 | 0.03 | -0.20 | 1.754 | 0.842 | 104.12 | 15.4 |
| 12.3 | 2.66 | 2.09 | 1.91 | -0.01 | -0.02 | 0.27 | 2.73 | 3.37 | 3.40 | -0.01 | 0.02 | -0.06 | 1.744 | 0.908 | 113.15 | 16.7 |
| 12.4 | 2.48 | 1.93 | 1.51 | 0.02 | -0.01 | 0.18 | 3.36 | 3.26 | 3.41 | -0.01 | 0.00 | 0.18 | 1.711 | 0.977 | 122.74 | 17.7 |
| 12.5 | 1.92 | 1.73 | 1.15 | 0.00 | 0.00 | -0.05 | 3.59 | 3.26 | 3.23 | 0.03 | 0.00 | 0.20 | 1.631 | 1.030 | 130.43 | 18.4 |
| 12.6 | 1.20 | 1.61 | 1.06 | -0.02 | -0.02 | -0.14 | 3.38 | 3.20 | 2.71 | 0.01 | 0.01 | 0.03 | 1.524 | 1.016 | 129.71 | 17.7 |
| 12.7 | 1.18 | 1.42 | 1.48 | -0.01 | -0.03 | -0.05 | 2.66 | 3.29 | 2.46 | -0.01 | -0.03 | -0.07 | 1.496 | 0.938 | 120.71 | 15.8 |
| 12.8 | 1.57 | 1.06 | 1.82 | -0.01 | 0.00 | 0.02 | 2.55 | 3.04 | 2.79 | -0.01 | -0.04 | -0.03 | 1.524 | 0.917 | 118.93 | 15.6 |
| 12.9 | 1.70 | 1.25 | 1.55 | 0.00 | 0.02 | -0.02 | 2.84 | 2.72 | 3.17 | -0.03 | -0.03 | 0.02 | 1.545 | 0.942 | 123.18 | 16.1 |
| 13.0 | 1.48 | 1.36 | 1.25 | 0.03 | 0.04 | -0.05 | 2.99 | 2.98 | 3.03 | -0.03 | -0.03 | -0.07 | 1.527 | 0.983 | 129.55 | 16.9 |
| 13.1 | 1.26 | 1.02 | 1.38 | 0.05 | 0.07 | 0.05 | 3.02 | 3.08 | 2.81 | 0.02 | 0.02 | -0.10 | 1.488 | 0.998 | 132.57 | 17.2 |
| 13.2 | 1.02 | 0.77 | 1.72 | 0.00 | 0.03 | 0.07 | 2.92 | 2.86 | 3.09 | 0.03 | 0.06 | -0.02 | 1.474 | 1.002 | 134.08 | 17.5 |
| 13.3 | 0.93 | 0.77 | 1.37 | -0.01 | -0.02 | 0.08 | 2.69 | 2.64 | 3.70 | 0.01 | 0.05 | -0.05 | 1.450 | 1.038 | 139.87 | 18.1 |
| 13.4 | 1.05 | 0.80 | 0.90 | -0.01 | -0.02 | 0.15 | 2.63 | 2.59 | 3.58 | 0.01 | 0.01 | 0.04 | 1.411 | 1.038 | 141.02 | 18.0 |
| 13.5 | 0.83 | 0.73 | 0.86 | -0.01 | -0.01 | 0.04 | 2.75 | 2.52 | 3.68 | -0.01 | 0.01 | 0.13 | 1.396 | 1.068 | 146.18 | 18.7 |
| 14.0 | 0.95 | 0.60 | -0.31 | -0.03 | 0.01 | 0.02 | 1.73 | 1.70 | 1.70 | 0.00 | -0.04 | 0.03 | 1.043 | 0.820 | 116.36 | 15.4 |
| 14.5 | 0.81 | 0.73 | 0.26 | -0.02 | 0.00 | 0.04 | 2.90 | 2.58 | 1.65 | 0.02 | 0.03 | -0.01 | 1.235 | 0.962 | 141.45 | 16.9 |
| 15.0 | 0.67 | 0.44 | 0.42 | 0.02 | -0.01 | 0.06 | 2.33 | 2.08 | 1.75 | 0.00 | -0.02 | 0.04 | 1.145 | 0.896 | 136.23 | 15.3 |
| 15.5 | 0.07 | 0.35 | 0.28 | -0.01 | -0.06 | -0.03 | 1.97 | 1.99 | 1.26 | -0.01 | -0.02 | 0.02 | 0.997 | 0.873 | 137.11 | 16.0 |
| 16.0 | 0.36 | 0.48 | 0.45 | -0.02 | -0.01 | 0.02 | 1.91 | 2.07 | 1.34 | 0.00 | 0.02 | -0.03 | 1.061 | 0.834 | 135.27 | 14.1 |
| 16.5 | 0.05 | 0.43 | 0.41 | -0.03 | 0.00 | 0.00 | 1.74 | 1.64 | 1.30 | 0.00 | 0.00 | 0.04 | 0.971 | 0.804 | 134.49 | 14.3 |
| 17.0 | -0.07 | 0.06 | 0.62 | 0.00 | -0.01 | 0.04 | 1.16 | 1.52 | 1.11 | 0.00 | -0.01 | 0.01 | 0.862 | 0.734 | 126.49 | 14.6 |
| 17.5 | 0.14 | 0.13 | 1.15 | 0.02 | -0.01 | 0.01 | 0.96 | 0.97 | 1.47 | 0.01 | -0.01 | 0.00 | 0.921 | 0.613 | 108.80 | 11.9 |
| 18.0 | 0.35 | 0.25 | 1.02 | 0.00 | -0.01 | -0.01 | 1.04 | 1.05 | 1.74 | 0.00 | 0.01 | -0.02 | 0.983 | 0.650 | 118.50 | 10.8 |
| 18.5 | 0.46 | 0.34 | 0.02 | 0.00 | 0.00 | -0.02 | 1.04 | 0.96 | 1.64 | 0.01 | -0.01 | -0.01 | 0.870 | 0.696 | 130.58 | 12.5 |
| 19.0 | 0.32 | 0.37 | 0.03 | 0.00 | 0.00 | 0.00 | 1.06 | 0.99 | 1.17 | -0.01 | 0.01 | 0.02 | 0.819 | 0.657 | 126.53 | 12.5 |
| 19.5 | 0.32 | 0.44 | 0.02 | 0.01 | 0.01 | 0.02 | 0.92 | 1.00 | 0.98 | -0.01 | -0.02 | -0.02 | 0.795 | 0.609 | 120.43 | 11.9 |
| 20.0 | 0.27 | 0.29 | 0.23 | 0.01 | 0.00 | 0.01 | 0.97 | 0.95 | 0.82 | 0.00 | 0.00 | 0.01 | 0.780 | 0.587 | 118.90 | 11.2 |
| 20.5 | 0.18 | 0.23 | 0.26 | 0.00 | -0.01 | -0.04 | 0.93 | 0.92 | 1.24 | 0.00 | 0.01 | 0.00 | 0.800 | 0.645 | 133.94 | 12.6 |
| 21.0 | 0.24 | 0.23 | -0.04 | 0.00 | 0.01 | 0.01 | 0.86 | 0.92 | 1.08 | -0.01 | 0.01 | -0.01 | 0.745 | 0.642 | 136.63 | 13.8 |
| 21.5 | 0.14 | 0.11 | -0.13 | -0.01 | 0.00 | 0.01 | 0.63 | 0.65 | 0.62 | 0.00 | 0.00 | 0.01 | 0.582 | 0.548 | 119.31 | 17.3 |
| 22.0 | 0.28 | 0.30 | 0.07 | 0.00 | 0.00 | -0.01 | 0.52 | 0.54 | 0.51 | 0.00 | -0.01 | 0.00 | 0.626 | 0.419 | 93.42 | 11.6 |
| 22.5 | 0.40 | 0.39 | 0.22 | -0.01 | 0.00 | 0.00 | 0.60 | 0.60 | 0.55 | -0.01 | 0.00 | 0.01 | 0.709 | 0.411 | 93.68 | 8.5 |
| 23.0 | 0.38 | 0.38 | 0.25 | -0.01 | 0.00 | 0.00 | 0.65 | 0.65 | 0.48 | 0.01 | 0.01 | -0.02 | 0.713 | 0.414 | 96.51 | 8.4 |
| 23.5 | 0.30 | 0.31 | 0.29 | 0.00 | 0.01 | 0.00 | 0.62 | 0.62 | 0.50 | -0.01 | -0.01 | 0.01 | 0.691 | 0.422 | 100.42 | 9.0 |
| 24.0 | 0.31 | 0.30 | 0.30 | 0.01 | 0.00 | -0.02 | 0.54 | 0.56 | 0.54 | 0.00 | 0.00 | -0.01 | 0.680 | 0.401 | 97.62 | 8.8 |
| 24.5 | 0.25 | 0.27 | 0.24 | 0.00 | -0.01 | 0.00 | 0.44 | 0.41 | 0.47 | 0.00 | 0.00 | 0.01 | 0.616 | 0.356 | 88.34 | 10.0 |
| 25.0 | 0.33 | 0.29 | 0.26 | -0.01 | 0.00 | 0.01 | 0.37 | 0.40 | 0.35 | -0.01 | 0.01 | 0.01 | 0.620 | 0.301 | 76.24 | 8.7 |

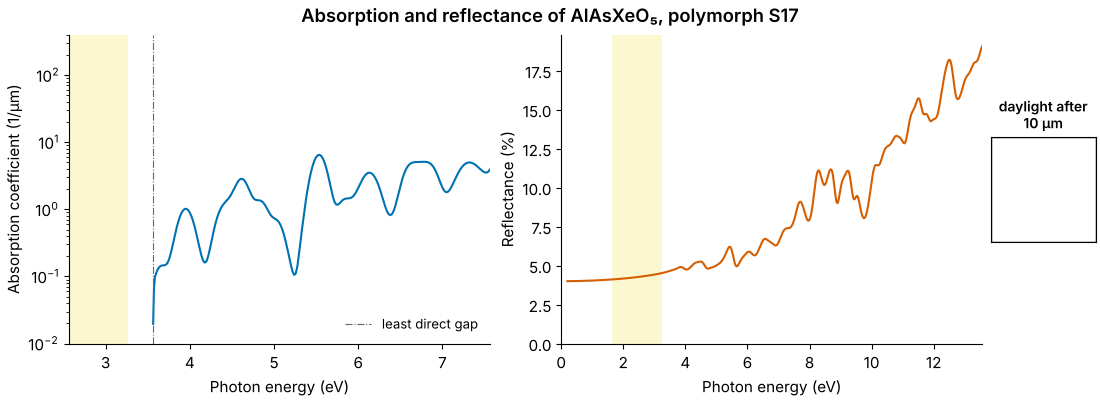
The absorption coefficient of the mean permittivity (left), and the reflectance face on as a mean over polarisations, smoothed by 0.05 eV (middle), moved up by 1.23 eV to HSE06's gap. Yellow marks the visible range. The square is the colour of daylight after 10 µm of the crystal, with no loss to reflection.

Daylight that has passed 10 µm of the crystal has the CIELAB coordinates L* 100, a* 0, b* 0, which is colourless. With no shift it has L* 93, a* -3, b* 100, which is yellow. Daylight and the eye are the CIE's standards, D65 and the observer of 1931. Excitons, which are left out, absorb below the gap, and so could colour it.

These are the most prominent peaks of the mean ε₂ between bands below 14 eV, after smoothing by 0.1 eV. The shares are those of the transitions within 0.25 eV of each, by the shells on which they start and end.

| Energy (eV) | ε₂ | Largest shares |
| --- | --- | --- |
| 4.60 | 0.15 | O p → O p 88% |
| 5.54 | 0.25 | O p → O p 85% |
| 6.74 | 0.24 | O p → O p 36%, Xe p → O p 18% and Xe p → As s 15% |
| 7.82 | 0.58 | O p → As s 22%, O p → O s 21% and O p → O p 20% |
| 9.24 | 1.53 | O p → O p 45% and O p → As s 12% |
| 12.44 | 3.28 | O p → O p 14%, Xe p → O p 14% and Xe p → Xe d 14% |

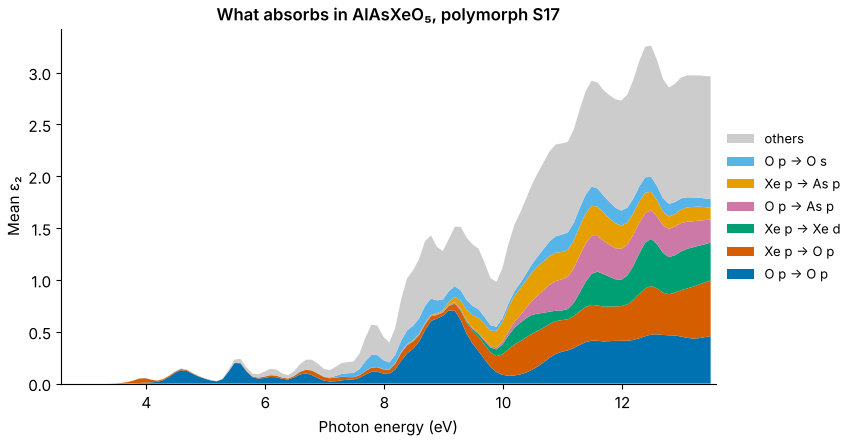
The mean ε₂, moved up by 1.23 eV to HSE06's gap, smoothed by 0.1 eV and split by the shells on which its transitions start and end. The shares are those at the coarser mesh's points, by the states' weights in the atoms' spheres.

#### Energy loss and films

A fast electron loses energy in proportion to −Im(1/ε), which peaks at a plasmon, where ε₁ passes through zero. A peak at which ε₁ stays far from zero comes from transitions between bands, and the main plasmon can lie above the range shown. Local fields, which are left out, move such peaks, and transitions above 30 eV count here only by their static part. The curve is highest near the end of its range, and isn't reliable there, since local fields can damp such a rise strongly and the calculated bands are running out.

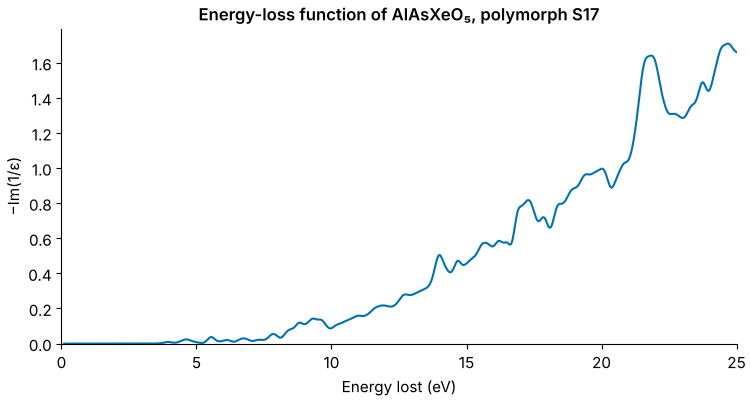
The loss function of the mean permittivity, as fast electrons would see it at small angles, moved up by 1.23 eV to HSE06's gap, smoothed by 0.1 eV.

| Peak (eV) | −Im(1/ε) | ε₁ there | ε₂ there |
| --- | --- | --- | --- |
| 21.84 | 1.64 | 0.16 | 0.55 |

A free-standing film of thickness d passes the share |(1 − r²) e^(iδ) / (1 − r² e^(2iδ))|² of the light, with r = (√ε − 1)/(√ε + 1) and δ = 2π √ε d/λ. The table gives it in %, for the mean permittivity.

| Wavelength (nm) | 50 nm | 200 nm | 1000 nm |
| --- | --- | --- | --- |
| 193 | 90.8 | 65.4 | 32.5 |
| 248 | 81.8 | 71.8 | 42.7 |
| 355 | 83.5 | 90.5 | 89.9 |
| 405 | 85.6 | 83.7 | 84.5 |
| 486 | 88.5 | 91.3 | 90.7 |
| 589 | 91.3 | 99.9 | 96.7 |
| 656 | 92.7 | 98.9 | 86.2 |
| 1064 | 96.8 | 85.6 | 95.5 |
| 1550 | 98.5 | 86.7 | 99.4 |
| 2500 | 99.4 | 92.5 | 94.3 |

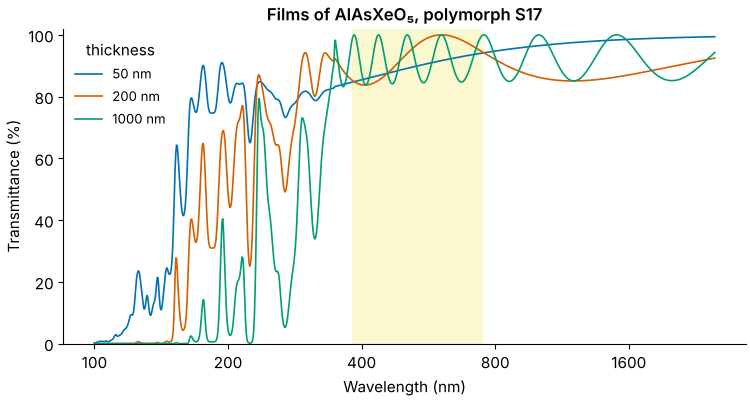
The transmittance of free-standing films of fine grains, with their interference fringes, moved up by 1.23 eV to HSE06's gap. Yellow marks the visible range.

#### Refractive index

Under the gap the principal indices are the roots of the tensor's eigenvalues, and the birefringence is the greatest less the least. The lattice's part, which lowers the index in the infrared, is left out.

| Wavelength (nm) | Least | Middle | Greatest | Mean | Birefringence |
| --- | --- | --- | --- | --- | --- |
| 405 | 1.517 | 1.518 | 1.567 | 1.534 | 0.050 |
| 486 | 1.506 | 1.507 | 1.554 | 1.522 | 0.048 |
| 589 | 1.499 | 1.500 | 1.545 | 1.515 | 0.046 |
| 656 | 1.496 | 1.497 | 1.542 | 1.512 | 0.046 |
| 1064 | 1.489 | 1.490 | 1.533 | 1.504 | 0.044 |
| 1550 | 1.487 | 1.488 | 1.531 | 1.502 | 0.044 |
| 2500 | 1.486 | 1.486 | 1.530 | 1.501 | 0.044 |
| 5000 | 1.485 | 1.486 | 1.529 | 1.500 | 0.044 |

The Abbe number is (n₅₈₉ − 1)/(n₄₈₆ − n₆₅₆) = 0.5146/0.01067 = 48. Infrared phonons and excitons, which are missing, would both lower it.

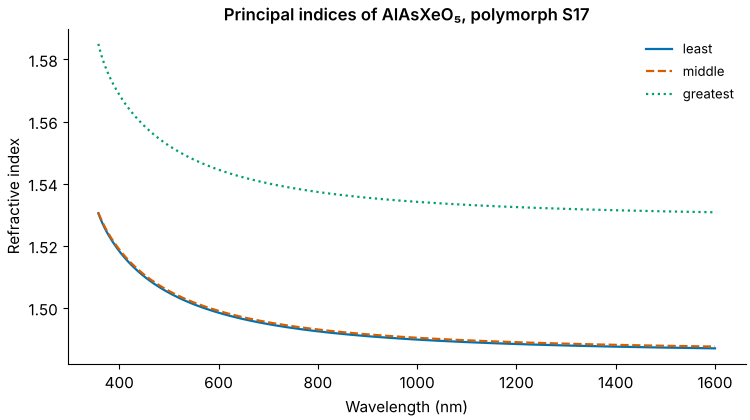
The three principal refractive indices where the crystal doesn't absorb by direct transitions, moved up by 1.23 eV to HSE06's gap. The lattice's part is left out.

Up to 2.67 eV the mean permittivity fits Sellmeier's form n² = 1.6870 + 0.5631 λ²/(λ² − 0.02531), with λ in µm, and misses by 3.2e-05 as a root mean square. From it come the group index, n − λ dn/dλ, and the dispersion of the group velocity, λ³/(2πc²) d²n/dλ². The lattice's part, which turns the dispersion negative in the infrared, is left out.

| Wavelength (nm) | Index | Group index | Dispersion (fs²/mm) |
| --- | --- | --- | --- |
| 486 | 1.522 | 1.572 | 148 |
| 589 | 1.515 | 1.546 | 108 |
| 656 | 1.512 | 1.536 | 93 |
| 1064 | 1.504 | 1.513 | 51 |
| 1550 | 1.502 | 1.506 | 34 |
| 2500 | 1.501 | 1.502 | 20 |

#### As a solar absorber

A film of thickness d with a mirror behind it absorbs the share 1 − exp(−2αd) of each energy in the standard spectrum AM1.5G (ASTM G173, 1000 W/m²), which gives its short-circuit current J. Its dark current is taken as the emission of a perfect absorber with its gap of 3.5486 eV, without spin–orbit coupling, at 300 K: J₀ = 2πq (kT)³ (x² + 2x + 2) exp(−x)/(h³c²) = 1.27e-53 mA/cm², with q the electron's charge and x the gap over kT. So a weak edge lowers the current, and isn't allowed to raise the open-circuit voltage, V = kT ln(J/J₀ + 1)/q. The efficiency is the greatest power on the diode's curve, J × V × the fill factor, over the sunlight's. All the sunlight above the gap would give 0.4 mA/cm² and 1.1%, which is Shockley and Queisser's limit. Defects, reflection and transport are left out.

| Thickness (nm) | J (mA/cm²) | Share of the light above the gap (%) | V (V) | Fill factor | Efficiency (%) |
| --- | --- | --- | --- | --- | --- |
| 50 | 0.01 | 3 | 3.027 | 0.951 | 0.0 |
| 100 | 0.02 | 5 | 3.045 | 0.951 | 0.1 |
| 200 | 0.03 | 9 | 3.061 | 0.952 | 0.1 |
| 500 | 0.07 | 21 | 3.082 | 0.952 | 0.2 |
| 1000 | 0.12 | 34 | 3.095 | 0.952 | 0.4 |
| 2000 | 0.19 | 51 | 3.105 | 0.952 | 0.6 |
| 5000 | 0.27 | 76 | 3.115 | 0.952 | 0.8 |

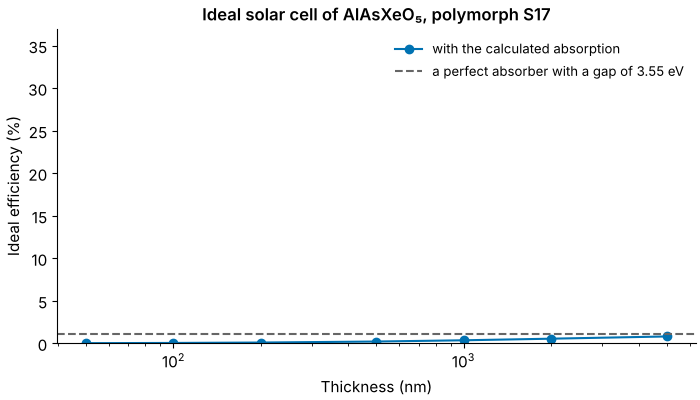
An ideal solar cell's efficiency against the film's thickness, with two passes of the light and a perfect absorber's dark current.

#### Error bars

Each value was found again from the coarser mesh's spectrum, and with the gap raised by its own error bar. Its error bar is the root of the sum of the two changes' squares. That covers the sampling of the Brillouin zone alone, and not along a₃, where both meshes have the same count. The last column has each value with r²SCAN+rVV10's own gap, and so shows how much it hangs on the functional. Neither covers excitons, local fields or the lattice's motion.

|  | Finer mesh | Coarser mesh | Gap raised by its error bar | ± | With no shift |
| --- | --- | --- | --- | --- | --- |
| Mean electronic permittivity after the shift | 2.250 | 2.259 | 2.249 | 0.009 | 2.391 |
| Least principal permittivity | 2.206 | 2.210 | 2.205 | 0.004 | 2.339 |
| Greatest principal permittivity | 2.337 | 2.338 | 2.336 | 0.001 | 2.493 |
| Mean index at 589 nm | 1.5146 | 1.5177 | 1.5143 | 0.0031 | 1.5717 |
| Birefringence at 589 nm without local fields | 0.0462 | 0.0450 | 0.0461 | 0.0012 | 0.0552 |
| Abbe number | 48.2 | 48.0 | 48.3 | 0.2 | – |
| Energy at which absorption first reaches 1 per µm (eV) | 3.934 | 4.366 | 3.937 | 0.432 | 3.220 |
| Absorption 0.5 eV above the least direct gap (1/µm) | 0.51 | 0.46 | 0.51 | 0.04 | 0.35 |
| Absorption 1 eV above the least direct gap (1/µm) | 2.52 | 1.45 | 2.52 | 1.06 | 1.82 |
| Ideal solar efficiency of a 500 nm film (%) | 0.22 | 0.22 | 0.21 | 0.01 | 4.45 |
| Ideal solar efficiency of a 2 µm film (%) | 0.55 | 0.55 | 0.54 | 0.02 | 9.68 |
| Solar limit of a perfect absorber with the same gap (%) | 1.08 | 1.08 | 1.05 | 0.03 | 16.14 |
| Reflectance at 589 nm (%) | 4.19 | 4.23 | 4.19 | 0.04 | 4.94 |

The error bar of HSE06's gaps is the 0.0071 eV between its two meshes, and covers the mesh alone.

#### Limits

The shift rests on HSE06. Another hybrid can give another gap, which the error bars don't cover.

Local fields differ between the axes, so they can change the birefringence by far more than its error bar here. A self-consistent response to a field includes them, and this spectrum doesn't.

Gaussians at a few k-points give the absorption just above the edge as separate bumps, and what they spill under the least direct gap is cut from ε₂ but kept in ε₁. So the onset and any thin film's efficiency are rough.

Transitions within an open shell (d–d or f–f), which are weak but can set a crystal's colour, aren't described by independent electrons. Nor are the multiplets and the pull of a hole left in such a shell, so an edge that starts on one is rough.

HSE06's gap may not have fully settled, since a run with more cycles gives a slightly different one. The error bars don't cover that.



Further known sources of error: the limited number of empty bands; the electrons' incomplete convergence.

## Carrier masses of AlAsXeO5 (S17)

The bands are VASP's, in r²SCAN, with a Hubbard U where the polymorph has one.

The values are those of state S17, which stands for the polymorph.

### The bands

The cell, in Å, is the one relaxed in r²SCAN+rVV10, with 64 atoms. Tensors below are in its Cartesian frame, directions in square brackets are the nearest short multiples of its vectors, within 8°, and k-points are fractions of its reciprocal vectors.

```
    5.5356    -0.0003    -0.0013
   -0.0006     9.5889    -0.0014
   -2.7521    -4.7269    25.0801
```

The density was found in r²SCAN without spin–orbit coupling, in VASP, with plane waves to 500 eV on a 5×3×2 mesh. rVV10, which serves the forces, is left out. No Hubbard term is added. The moments were started opposed, as in the lowest of the calculated orders that fit this cell, and the cell ended with 0.0 μB. That state is kept at every temperature.

VASP printed these iterations, with the energy, its change and the residuals:

```
       N       E                     dE             d eps       ncg     rms          rms(c)
DAV:   1     0.817629495552E+04    0.81763E+04   -0.15590E+05 32025   0.434E+03
DAV:   2     0.155177282444E+04   -0.66245E+04   -0.61122E+04 22935   0.145E+03
DAV:   3    -0.577519583163E+03   -0.21293E+04   -0.20178E+04 24150   0.359E+02
DAV:   4    -0.858545394514E+03   -0.28103E+03   -0.27549E+03 24315   0.150E+02
DAV:   5    -0.873738056997E+03   -0.15193E+02   -0.15035E+02 26340   0.419E+01
DAV:   6    -0.874303265064E+03   -0.56521E+00   -0.56290E+00 27090   0.786E+00    0.505E+01
DAV:   7    -0.719567138028E+03    0.15474E+03   -0.30525E+01 31230   0.311E+01    0.345E+01
DAV:   8    -0.705218439272E+03    0.14349E+02   -0.13170E+02 31680   0.447E+01    0.172E+01
DAV:   9    -0.705299196308E+03   -0.80757E-01   -0.99415E+00 26265   0.115E+01    0.123E+01
DAV:  10    -0.705441120356E+03   -0.14192E+00   -0.17191E+00 31140   0.665E+00    0.720E+00
DAV:  11    -0.705795298428E+03   -0.35418E+00   -0.93946E-01 27060   0.386E+00    0.140E+00
DAV:  12    -0.705817343061E+03   -0.22045E-01   -0.12672E-01 24615   0.136E+00    0.763E-01
DAV:  13    -0.705820348687E+03   -0.30056E-02   -0.29729E-02 29205   0.590E-01    0.348E-01
DAV:  14    -0.705821538944E+03   -0.11903E-02   -0.66800E-03 28665   0.296E-01    0.209E-01
DAV:  15    -0.705822828686E+03   -0.12897E-02   -0.29195E-03 23865   0.200E-01    0.848E-02
DAV:  16    -0.705822784768E+03    0.43918E-04   -0.51360E-04 20565   0.105E-01    0.533E-02
DAV:  17    -0.705822681278E+03    0.10349E-03   -0.37204E-04 17700   0.692E-02    0.237E-02
DAV:  18    -0.705822593885E+03    0.87393E-04   -0.14035E-04 16350   0.371E-02    0.208E-02
DAV:  19    -0.705822470457E+03    0.12343E-03   -0.11798E-04 14895   0.489E-02    0.146E-02
DAV:  20    -0.705822439280E+03    0.31177E-04   -0.19018E-04 16875   0.482E-02    0.121E-02
DAV:  21    -0.705822427191E+03    0.12089E-04   -0.11657E-04 15900   0.335E-02
   1 F= -.70582243E+03 E0= -.70582243E+03  d E =-.685699E-15  mag=    -0.0000
```

Transport needs the bands' slopes within a few kT of each edge, which a uniform mesh smooths over where a valley is narrow. So the levels were found on an 8×6×2 mesh. No band bends sharply enough near an edge to need a finer spacing there. The mesh has 52 distinct k-points. 88 valence and 8 conduction levels come within 1.2 eV of the edges, and BoltzTraP2 fitted each by a Fourier series that reaches 104 Å in real space. The density, the levels and the fit took 6132 s on 60 CPUs (AMD EPYC).

These are the levels in eV that VASP returned at those k-points, beginning with the nearest to either edge. V1 is the highest valence level and C1 the lowest conduction level.

| k | V3 | V2 | V1 | C1 | C2 | C3 |
| --- | --- | --- | --- | --- | --- | --- |
| (0, 0, 0) | −1.8554 | −1.8033 | −1.8031 | 0.5220 | 0.5250 | 0.5284 |
| (0, 0, 0.5) | −1.8560 | −1.8033 | −1.8031 | 0.5220 | 0.5250 | 0.5286 |
| (0.5, 0.5, 0) | −1.8468 | −1.8429 | −1.8428 | 0.5055 | 0.5074 | 0.5141 |
| (0.5, 0.5, 0.5) | −1.8468 | −1.8429 | −1.8428 | 0.5055 | 0.5074 | 0.5141 |
| (0.5, 0.333, 0) | −1.8646 | −1.8551 | −1.8546 | 0.5060 | 0.5079 | 0.5147 |
| (0.5, 0.333, 0.5) | −1.8646 | −1.8551 | −1.8546 | 0.5060 | 0.5080 | 0.5147 |
| (0.5, 0.167, 0) | −1.8848 | −1.8679 | −1.8659 | 0.5072 | 0.5091 | 0.5159 |
| (0.5, 0.167, 0.5) | −1.8848 | −1.8679 | −1.8659 | 0.5072 | 0.5091 | 0.5159 |
| (0.5, 0, 0) | −1.8765 | −1.8697 | −1.8675 | 0.5077 | 0.5097 | 0.5166 |
| (0.5, 0, 0.5) | −1.8765 | −1.8697 | −1.8675 | 0.5077 | 0.5097 | 0.5165 |
| (0.375, 0.5, 0) | −1.8533 | −1.8389 | −1.8389 | 0.5125 | 0.5144 | 0.5215 |
| (0.375, 0.5, 0.5) | −1.8533 | −1.8389 | −1.8389 | 0.5125 | 0.5144 | 0.5215 |
| (0.375, 0.333, 0) | −1.8536 | −1.8447 | −1.8445 | 0.5129 | 0.5149 | 0.5218 |
| (0.375, 0.333, 0.5) | −1.8536 | −1.8446 | −1.8445 | 0.5129 | 0.5149 | 0.5217 |
| (0.375, −0.333, 0) | −1.8540 | −1.8440 | −1.8439 | 0.5129 | 0.5149 | 0.5217 |
| (0.375, −0.333, 0.5) | −1.8541 | −1.8441 | −1.8439 | 0.5129 | 0.5149 | 0.5219 |
| (0.375, −0.167, 0) | −1.8732 | −1.8509 | −1.8495 | 0.5137 | 0.5159 | 0.5225 |
| (0.375, 0.167, 0) | −1.8736 | −1.8509 | −1.8496 | 0.5138 | 0.5159 | 0.5226 |
| (0.375, 0.167, 0.5) | −1.8736 | −1.8509 | −1.8496 | 0.5138 | 0.5159 | 0.5225 |
| (0.375, −0.167, 0.5) | −1.8732 | −1.8509 | −1.8496 | 0.5138 | 0.5160 | 0.5227 |
| (0.375, 0, 0) | −1.9086 | −1.8504 | −1.8490 | 0.5142 | 0.5165 | 0.5229 |
| (0.375, 0, 0.5) | −1.9086 | −1.8504 | −1.8490 | 0.5142 | 0.5164 | 0.5230 |
| (0, 0.5, 0.5) | −1.9476 | −1.8206 | −1.8202 | 0.5216 | 0.5244 | 0.5285 |
| (0, 0.333, 0) | −1.9132 | −1.8281 | −1.8277 | 0.5217 | 0.5245 | 0.5285 |
| (0, 0.333, 0.5) | −1.9131 | −1.8281 | −1.8277 | 0.5217 | 0.5245 | 0.5285 |
| (0, 0.5, 0) | −1.9476 | −1.8206 | −1.8202 | 0.5217 | 0.5244 | 0.5285 |
| (0, 0.167, 0) | −1.8461 | −1.8352 | −1.8352 | 0.5218 | 0.5248 | 0.5284 |
| (0, 0.167, 0.5) | −1.8465 | −1.8352 | −1.8351 | 0.5219 | 0.5248 | 0.5284 |
| (0.125, 0, 0) | −1.8521 | −1.8205 | −1.8203 | 0.5240 | 0.5270 | 0.5305 |
| (0.125, 0, 0.5) | −1.8526 | −1.8205 | −1.8203 | 0.5241 | 0.5270 | 0.5306 |
| (0.125, 0.5, 0.5) | −1.8936 | −1.8229 | −1.8226 | 0.5238 | 0.5266 | 0.5306 |
| (0.125, 0.333, 0) | −1.8699 | −1.8290 | −1.8288 | 0.5239 | 0.5267 | 0.5306 |
| (0.125, 0.333, 0.5) | −1.8699 | −1.8291 | −1.8289 | 0.5239 | 0.5267 | 0.5306 |
| (0.125, 0.5, 0) | −1.8936 | −1.8228 | −1.8226 | 0.5239 | 0.5266 | 0.5307 |
| (0.125, −0.333, 0) | −1.8699 | −1.8290 | −1.8288 | 0.5239 | 0.5267 | 0.5306 |
| (0.125, −0.333, 0.5) | −1.8699 | −1.8291 | −1.8289 | 0.5239 | 0.5267 | 0.5306 |
| (0.125, 0.167, 0) | −1.8446 | −1.8356 | −1.8355 | 0.5240 | 0.5269 | 0.5306 |
| (0.125, 0.167, 0.5) | −1.8448 | −1.8356 | −1.8355 | 0.5240 | 0.5269 | 0.5306 |
| (0.125, −0.167, 0) | −1.8447 | −1.8354 | −1.8353 | 0.5240 | 0.5269 | 0.5306 |
| (0.125, −0.167, 0.5) | −1.8449 | −1.8355 | −1.8354 | 0.5240 | 0.5269 | 0.5305 |
| (0.25, −0.333, 0) | −1.8453 | −1.8356 | −1.8351 | 0.5281 | 0.5303 | 0.5310 |
| (0.25, −0.333, 0.5) | −1.8454 | −1.8356 | −1.8352 | 0.5281 | 0.5303 | 0.5310 |
| (0.25, −0.167, 0) | −1.8522 | −1.8407 | −1.8400 | 0.5282 | 0.5307 | 0.5313 |
| (0.25, −0.167, 0.5) | −1.8522 | −1.8409 | −1.8402 | 0.5282 | 0.5307 | 0.5312 |
| (0.25, 0, 0) | −1.8706 | −1.8453 | −1.8443 | 0.5284 | 0.5307 | 0.5314 |
| (0.25, 0.5, 0) | −1.8496 | −1.8345 | −1.8341 | 0.5284 | 0.5297 | 0.5312 |
| (0.25, 0, 0.5) | −1.8706 | −1.8454 | −1.8445 | 0.5285 | 0.5307 | 0.5315 |
| (0.25, 0.5, 0.5) | −1.8496 | −1.8345 | −1.8341 | 0.5285 | 0.5297 | 0.5313 |
| (0.25, 0.167, 0) | −1.8522 | −1.8409 | −1.8402 | 0.5286 | 0.5303 | 0.5314 |
| (0.25, 0.167, 0.5) | −1.8522 | −1.8409 | −1.8403 | 0.5286 | 0.5303 | 0.5313 |
| (0.25, 0.333, 0) | −1.8452 | −1.8358 | −1.8354 | 0.5286 | 0.5297 | 0.5312 |
| (0.25, 0.333, 0.5) | −1.8452 | −1.8358 | −1.8354 | 0.5286 | 0.5297 | 0.5312 |

BoltzTraP2 returned −1.8031 eV for the valence band's top and 0.5055 eV for the conduction band's bottom. Their difference is a gap of 2.309 eV, against 2.302 eV in the run that relaxed the cell, which had rVV10 and other settings. The gap is left as it is, with no hybrid's correction.

A series can swing between its points, so 40 further k-points beside the edges were calculated and kept out of the fit:

| k | V1 calculated | V1 fitted | C1 calculated | C1 fitted |
| --- | --- | --- | --- | --- |
| (−0.004, 0.007, 0.035) | −1.8031 | −1.8033 | 0.5220 | 0.5220 |
| (0.02, −0.019, 0.026) | −1.8039 | −1.8047 | 0.5220 | 0.5220 |
| (0.012, 0.047, −0.095) | −1.8060 | −1.8080 | 0.5220 | 0.5220 |
| (0.051, −0.038, −0.176) | −1.8076 | −1.8102 | 0.5224 | 0.5220 |
| (−0.004, 0.007, −0.464) | −1.8031 | −1.8033 | 0.5220 | 0.5220 |
| (0.02, −0.019, −0.474) | −1.8039 | −1.8047 | 0.5221 | 0.5220 |
| (0.012, 0.047, 0.405) | −1.8060 | −1.8080 | 0.5220 | 0.5220 |
| (0.051, −0.038, 0.324) | −1.8076 | −1.8102 | 0.5224 | 0.5221 |
| (−0.004, −0.493, 0.035) | −1.8202 | −1.8202 | 0.5216 | 0.5217 |
| (0.02, 0.481, 0.026) | −1.8203 | −1.8202 | 0.5217 | 0.5217 |
| (0.012, −0.453, −0.095) | −1.8208 | −1.8205 | 0.5217 | 0.5217 |
| (0.051, 0.462, −0.176) | −1.8209 | −1.8202 | 0.5220 | 0.5217 |
| (−0.004, −0.493, −0.464) | −1.8202 | −1.8202 | 0.5216 | 0.5216 |
| (0.02, 0.481, −0.474) | −1.8203 | −1.8202 | 0.5217 | 0.5216 |
| (0.012, −0.453, 0.405) | −1.8208 | −1.8205 | 0.5216 | 0.5216 |
| (0.051, 0.462, 0.324) | −1.8209 | −1.8202 | 0.5221 | 0.5217 |
| (0.121, 0.007, 0.035) | −1.8194 | −1.8196 | 0.5239 | 0.5238 |
| (0.145, −0.019, 0.026) | −1.8261 | −1.8250 | 0.5247 | 0.5251 |
| (0.137, 0.047, −0.095) | −1.8249 | −1.8250 | 0.5244 | 0.5247 |
| (0.176, −0.038, −0.176) | −1.8363 | −1.8328 | 0.5258 | 0.5271 |
| (0.496, 0.007, 0.035) | −1.8674 | −1.8675 | 0.5077 | 0.5077 |
| (−0.48, −0.019, 0.026) | −1.8656 | −1.8667 | 0.5079 | 0.5078 |
| (−0.488, 0.047, −0.095) | −1.8666 | −1.8671 | 0.5078 | 0.5077 |
| (−0.449, −0.038, −0.176) | −1.8600 | −1.8626 | 0.5088 | 0.5085 |
| (0.496, 0.341, 0.035) | −1.8540 | −1.8539 | 0.5060 | 0.5060 |
| (−0.48, 0.315, 0.026) | −1.8556 | −1.8559 | 0.5063 | 0.5063 |
| (−0.488, 0.381, −0.095) | −1.8501 | −1.8497 | 0.5059 | 0.5058 |
| (−0.449, 0.295, −0.176) | −1.8550 | −1.8551 | 0.5074 | 0.5072 |
| (0.496, 0.341, −0.464) | −1.8540 | −1.8539 | 0.5060 | 0.5060 |
| (−0.48, 0.315, −0.474) | −1.8556 | −1.8559 | 0.5063 | 0.5063 |
| (−0.488, 0.381, 0.405) | −1.8501 | −1.8497 | 0.5058 | 0.5058 |
| (−0.449, 0.295, 0.324) | −1.8550 | −1.8551 | 0.5075 | 0.5072 |
| (0.496, −0.493, 0.035) | −1.8428 | −1.8428 | 0.5055 | 0.5055 |
| (−0.48, 0.481, 0.026) | −1.8427 | −1.8429 | 0.5056 | 0.5056 |
| (−0.488, −0.453, −0.095) | −1.8444 | −1.8441 | 0.5056 | 0.5056 |
| (−0.449, 0.462, −0.176) | −1.8417 | −1.8427 | 0.5067 | 0.5064 |
| (0.496, −0.493, −0.464) | −1.8428 | −1.8428 | 0.5055 | 0.5055 |
| (−0.48, 0.481, −0.474) | −1.8427 | −1.8429 | 0.5056 | 0.5056 |
| (−0.488, −0.453, 0.405) | −1.8444 | −1.8441 | 0.5056 | 0.5056 |
| (−0.449, 0.462, 0.324) | −1.8417 | −1.8427 | 0.5067 | 0.5064 |

Over all the bands, weighted by how near each level is to its edge, the root mean square miss is 1.6 meV. The series doesn't overshoot the calculated edges.

### Valleys and band edges

A valley is a minimum of a band's distance from the gap. Minima with a barrier of under 15 meV between them count as one valley, which is placed at a point of symmetry if it holds one, and its depth is that of its lowest point. These lie within 0.3 eV of their edge. Copies are those that symmetry makes, less any that are joined in that way, and more copies or bands hold more carriers at the same energy. Each band here holds one electron to a cell, since the two spins are counted apart.

| Carriers | k | Depth (eV) | Copies | Bands |
| --- | --- | --- | --- | --- |
| holes | (0, 0, 0.5) | 0.000 | 1 | 2 |
| holes | (0, 0.5, 0) | 0.017 | 1 | 2 |
| holes | (0.5, 0.5, 0.5) | 0.040 | 1 | 1 |
| holes | (0.5, 0.5, 0) | 0.040 | 1 | 1 |
| holes | (0.5, 0.5, 0) | 0.064 | 1 | 2 |
| holes | (0, 0, 0) | 0.095 | 1 | 1 |
| holes | (0, 0, 0.5) | 0.095 | 1 | 1 |
| holes | (0.5, 0.229, 0.458) | 0.115 | 2 | 2 |
| holes | (0.5, 0.312, 0.5) | 0.143 | 2 | 2 |
| holes | (0.5, 0.5, 0.5) | 0.214 | 1 | 2 |
| electrons | (0.5, 0.5, 0.5) | 0.000 | 1 | 1 |
| electrons | (0.5, 0.5, 0) | 0.002 | 1 | 3 |
| electrons | (0.5, 0, 0) | 0.024 | 1 | 4 |

The highest valence band is 0.06 eV wide among the calculated points, and the lowest conduction band 0.02 eV.

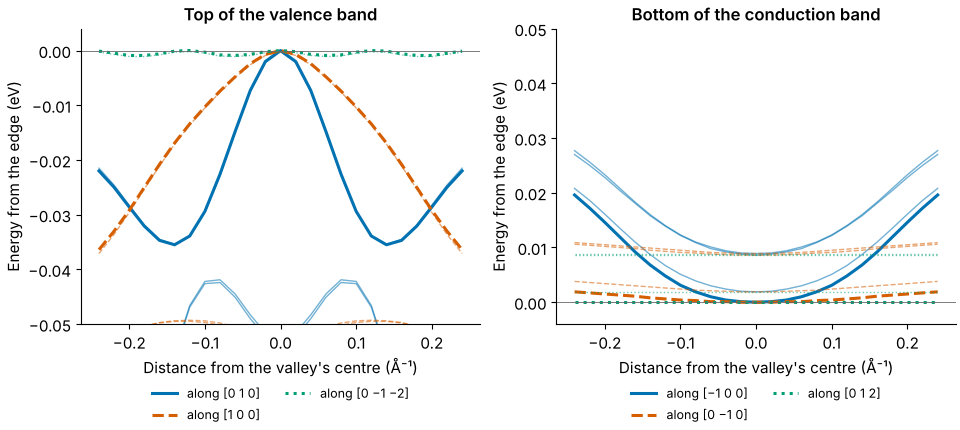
The interpolated bands of AlAsXeO5 (S17) near each edge, in r²SCAN, along the three principal axes of that side's conductivity. Thick lines are the band at the edge, and thin ones any of the next three that come into view. The two panels have their own scales.

The band at the holes' edge, in eV from that edge, through k = (0, 0, 0.5):

| Distance (Å⁻¹) | Along [0 1 0] | Along [1 0 0] | Along [0 −1 −2] |
| --- | --- | --- | --- |
| −0.24 | −0.0220 | −0.0364 | −0.0001 |
| −0.22 | −0.0250 | −0.0330 | −0.0005 |
| −0.20 | −0.0286 | −0.0292 | −0.0009 |
| −0.18 | −0.0321 | −0.0250 | −0.0009 |
| −0.16 | −0.0347 | −0.0208 | −0.0006 |
| −0.14 | −0.0355 | −0.0169 | −0.0001 |
| −0.12 | −0.0339 | −0.0134 | 0.0000 |
| −0.10 | −0.0294 | −0.0103 | −0.0003 |
| −0.08 | −0.0226 | −0.0074 | −0.0008 |
| −0.06 | −0.0148 | −0.0048 | −0.0009 |
| −0.04 | −0.0073 | −0.0024 | −0.0007 |
| −0.02 | −0.0020 | −0.0007 | −0.0002 |
| 0.00 | 0.0000 | 0.0000 | 0.0000 |
| 0.02 | −0.0020 | −0.0007 | −0.0002 |
| 0.04 | −0.0073 | −0.0024 | −0.0007 |
| 0.06 | −0.0148 | −0.0048 | −0.0009 |
| 0.08 | −0.0226 | −0.0074 | −0.0008 |
| 0.10 | −0.0294 | −0.0103 | −0.0003 |
| 0.12 | −0.0339 | −0.0134 | 0.0000 |
| 0.14 | −0.0355 | −0.0169 | −0.0001 |
| 0.16 | −0.0347 | −0.0208 | −0.0006 |
| 0.18 | −0.0321 | −0.0250 | −0.0009 |
| 0.20 | −0.0286 | −0.0292 | −0.0009 |
| 0.22 | −0.0250 | −0.0330 | −0.0005 |
| 0.24 | −0.0220 | −0.0364 | −0.0001 |

Its rise is its mean move away from the gap at ±0.04 Å⁻¹, and a parabola has m/mₑ = 3.81 eV Å² × k² over that rise. These masses are the fitted series' at this one point, and the next section's average over all the warm carriers. A rise that is smaller than the fit's miss of 1.6 meV gives only a rough one.

| Along | Rise (meV) | Mass (mₑ) |
| --- | --- | --- |
| [0 1 0] | 7.30 | 0.84 |
| [1 0 0] | 2.40 | 2.5 |
| [0 −1 −2] | 0.70 | 8.7 |

The band at the electrons' edge, in eV from that edge, through k = (0.5, 0.5, 0.5):

| Distance (Å⁻¹) | Along [−1 0 0] | Along [0 −1 0] | Along [0 1 2] |
| --- | --- | --- | --- |
| −0.24 | 0.0196 | 0.0019 | 0.0000 |
| −0.22 | 0.0172 | 0.0017 | 0.0000 |
| −0.20 | 0.0146 | 0.0015 | 0.0000 |
| −0.18 | 0.0119 | 0.0013 | 0.0000 |
| −0.16 | 0.0092 | 0.0011 | 0.0000 |
| −0.14 | 0.0068 | 0.0008 | 0.0000 |
| −0.12 | 0.0048 | 0.0006 | 0.0000 |
| −0.10 | 0.0031 | 0.0004 | 0.0000 |
| −0.08 | 0.0019 | 0.0003 | 0.0000 |
| −0.06 | 0.0010 | 0.0001 | 0.0000 |
| −0.04 | 0.0004 | 0.0001 | 0.0000 |
| −0.02 | 0.0001 | 0.0000 | 0.0000 |
| 0.00 | 0.0000 | 0.0000 | 0.0000 |
| 0.02 | 0.0001 | 0.0000 | 0.0000 |
| 0.04 | 0.0004 | 0.0001 | 0.0000 |
| 0.06 | 0.0010 | 0.0001 | 0.0000 |
| 0.08 | 0.0019 | 0.0003 | 0.0000 |
| 0.10 | 0.0031 | 0.0004 | 0.0000 |
| 0.12 | 0.0048 | 0.0006 | 0.0000 |
| 0.14 | 0.0068 | 0.0008 | 0.0000 |
| 0.16 | 0.0092 | 0.0011 | 0.0000 |
| 0.18 | 0.0119 | 0.0013 | 0.0000 |
| 0.20 | 0.0146 | 0.0015 | 0.0000 |
| 0.22 | 0.0172 | 0.0017 | 0.0000 |
| 0.24 | 0.0196 | 0.0019 | 0.0000 |

Its rises and masses are found in the same way. A rise that is smaller than the fit's miss gives only a rough mass.

| Along | Rise (meV) | Mass (mₑ) |
| --- | --- | --- |
| [−1 0 0] | 0.40 | 15 |
| [0 −1 0] | 0.10 | flat |
| [0 1 2] | 0.00 | flat |

### Effective masses

The mass that counts for conduction averages over every valley and band that the carriers occupy. With one time τ between collisions, σ = ne²τ/m, so the calculated σ/τ and n give the tensor 1/m without any knowledge of τ.

For holes at 300 K, BoltzTraP2 returned these densities and conductivities, with σ/τ in 10¹⁶ S/(m s):

| Fermi level into the band (eV) | Holes per cm³ | xx | xy | xz | yy | yz | zz |
| --- | --- | --- | --- | --- | --- | --- | --- |
| −0.280 | 1.23×10¹⁶ | 0.0018 | 0.0000 | 0.0000 | 0.0032 | 0.0000 | 0.0000 |
| −0.260 | 2.67×10¹⁶ | 0.0039 | 0.0000 | 0.0000 | 0.0070 | 0.0000 | 0.0000 |
| −0.240 | 5.80×10¹⁶ | 0.0084 | 0.0000 | 0.0000 | 0.0152 | 0.0000 | 0.0000 |
| −0.220 | 1.26×10¹⁷ | 0.0183 | 0.0000 | 0.0000 | 0.0331 | 0.0000 | 0.0000 |
| −0.200 | 2.72×10¹⁷ | 0.0396 | 0.0000 | 0.0000 | 0.0716 | 0.0000 | 0.0000 |
| −0.180 | 5.90×10¹⁷ | 0.0858 | 0.0000 | 0.0000 | 0.1552 | 0.0000 | 0.0001 |
| −0.160 | 1.28×10¹⁸ | 0.1858 | 0.0000 | 0.0000 | 0.3363 | 0.0000 | 0.0002 |
| −0.140 | 2.77×10¹⁸ | 0.4025 | 0.0001 | −0.0001 | 0.7280 | 0.0000 | 0.0005 |
| −0.120 | 6.00×10¹⁸ | 0.8709 | 0.0001 | −0.0002 | 1.5737 | −0.0001 | 0.0011 |
| −0.100 | 1.30×10¹⁹ | 1.8805 | 0.0003 | −0.0005 | 3.3910 | −0.0001 | 0.0023 |
| −0.080 | 2.79×10¹⁹ | 4.0425 | 0.0005 | −0.0010 | 7.2575 | −0.0003 | 0.0049 |
| −0.060 | 5.97×10¹⁹ | 8.6101 | 0.0006 | −0.0021 | 15.3167 | −0.0005 | 0.0101 |

Between those rows, the 1.0×10¹⁷ holes per cm³ of a net doping of 10¹⁷ have this σ/τ, in the same unit:

```
    0.014531     0.000002    -0.000004
    0.000002     0.026302    -0.000001
   -0.000004    -0.000001     0.000018
```

Dividing by ne²/mₑ = 0.2818, also in that unit, gives 1/m in 1/mₑ:

```
    0.05156     0.00001    -0.00001
    0.00001     0.09334     0.00000
   -0.00001     0.00000     0.00006
```

Its principal masses are 11 along [0 1 0], 19 along [1 0 0] and over 30 along [0 1 2]. The conductivity mass of grains side by side is their harmonic mean, 20.7 mₑ. The Fermi level lies 0.226 eV from the edge, inside the gap, where one parabolic band of free electrons would hold 4.02×10¹⁵ per cm³. The density-of-states mass is therefore (1.00×10¹⁷/4.02×10¹⁵)^(2/3) = 8.52 mₑ.

With four different tenths of the k-points left out of the fit, though never the two at the edges, the conductivity mass is 21.01, 20.95, 21.46 and 22.05. Its largest change, 1.4 mₑ, is taken as the error from the sampling.

For electrons at 300 K, BoltzTraP2 returned these densities and conductivities, with σ/τ in 10¹⁶ S/(m s):

| Fermi level into the band (eV) | Electrons per cm³ | xx | xy | xz | yy | yz | zz |
| --- | --- | --- | --- | --- | --- | --- | --- |
| −0.309 | 1.47×10¹⁶ | 0.0009 | 0.0000 | 0.0000 | 0.0000 | 0.0000 | 0.0000 |
| −0.289 | 3.19×10¹⁶ | 0.0019 | 0.0000 | 0.0000 | 0.0000 | 0.0000 | 0.0000 |
| −0.269 | 6.91×10¹⁶ | 0.0041 | 0.0000 | 0.0000 | 0.0000 | 0.0000 | 0.0000 |
| −0.249 | 1.50×10¹⁷ | 0.0089 | 0.0000 | 0.0000 | 0.0000 | 0.0000 | 0.0000 |
| −0.229 | 3.25×10¹⁷ | 0.0193 | 0.0000 | 0.0000 | 0.0001 | 0.0000 | 0.0000 |
| −0.209 | 7.04×10¹⁷ | 0.0418 | 0.0000 | 0.0000 | 0.0002 | 0.0000 | 0.0000 |
| −0.189 | 1.53×10¹⁸ | 0.0907 | 0.0000 | 0.0000 | 0.0005 | 0.0000 | 0.0000 |
| −0.169 | 3.31×10¹⁸ | 0.1964 | 0.0000 | 0.0000 | 0.0010 | 0.0000 | 0.0000 |
| −0.149 | 7.16×10¹⁸ | 0.4251 | 0.0000 | −0.0001 | 0.0021 | 0.0000 | 0.0000 |
| −0.129 | 1.55×10¹⁹ | 0.9183 | −0.0001 | −0.0002 | 0.0045 | 0.0000 | 0.0001 |
| −0.109 | 3.35×10¹⁹ | 1.9764 | −0.0001 | −0.0004 | 0.0098 | 0.0000 | 0.0001 |
| −0.089 | 7.20×10¹⁹ | 4.2189 | −0.0002 | −0.0010 | 0.0207 | 0.0000 | 0.0003 |

Between those rows, the 1.0×10¹⁷ electrons per cm³ of a net doping of 10¹⁷ have this σ/τ, in the same unit:

```
    0.005943     0.000000    -0.000001
    0.000000     0.000030     0.000000
   -0.000001     0.000000     0.000000
```

Dividing by ne²/mₑ = 0.2818, also in that unit, gives 1/m in 1/mₑ:

```
    0.02109     0.00000     0.00000
    0.00000     0.00010     0.00000
    0.00000     0.00000     0.00000
```

Its principal masses are over 30 along [1 0 0], over 30 along [0 1 0] and over 30 along [0 1 2]. The conductivity mass of grains side by side is their harmonic mean, 142 mₑ, which says only that the band is flat and its carriers are localised. The Fermi level lies 0.259 eV from the edge, inside the gap, where one parabolic band of free electrons would hold 1.12×10¹⁵ per cm³. The density-of-states mass is therefore (1.00×10¹⁷/1.12×10¹⁵)^(2/3) = 20.0 mₑ.

With four different tenths of the k-points left out of the fit, though never the two at the edges, the conductivity mass is 142.5, 142.5, 142.0 and 141.6. Its largest change, 0.93 mₑ, is taken as the error from the sampling. BoltzTraP2's four fits and sums, for both carriers, took 25 s on 4 CPUs (AMD EPYC).

Hotter carriers reach further from the edge, where a band is no longer a parabola and other valleys begin:

| Carriers | T (K) | Lightest | Middle | Heaviest | Conductivity mass | Density-of-states mass |
| --- | --- | --- | --- | --- | --- | --- |
| holes | 300 | 10.7 | 19.4 | over 30 | 20.7 | 8.52 |
| holes | 600 | 16.8 | 23.7 | over 30 | 29.5 | 7.90 |
| holes | 900 | 22.3 | 29.6 | over 30 | over 30 | 7.26 |
| electrons | 300 | over 30 | over 30 | over 30 | over 30 | 20.0 |
| electrons | 600 | over 30 | over 30 | over 30 | over 30 | 13.6 |
| electrons | 900 | over 30 | over 30 | over 30 | over 30 | 10.1 |

### The undoped crystal

A band holds carriers as N = 2(m kT/2πħ²)^(3/2) levels at its edge would, with m the density-of-states mass above. Heat then excites nᵢ = √(N_c N_v) exp(−E_g/2kT) of each kind. The gap is 2.309 eV, as these bands have it, with no hybrid's correction, which may make nᵢ too high, and is kept at its value for atoms at rest.

| T (K) | N_c (per cm³) | N_v (per cm³) | E_g/2kT | nᵢ (per cm³) | Fermi level above the valence top (eV) |
| --- | --- | --- | --- | --- | --- |
| 300 | 2.25×10²¹ | 6.24×10²⁰ | 44.65 | 48.1 | 1.138 |
| 600 | 3.57×10²¹ | 1.58×10²¹ | 22.32 | 4.78×10¹¹ | 1.133 |
| 900 | 4.22×10²¹ | 2.55×10²¹ | 14.88 | 1.13×10¹⁵ | 1.135 |

### Limits

A mass's error bar is its largest change when a tenth of the k-points is left out of the fit. That covers the sampling alone, and not the functional or the model. Two of the holes' bands meet within 0.1 eV of the edge. The series rounds such a crossing, which can move the mass by more than its error bar. Spin–orbit coupling is left out of S17, though heavy elements make up much of a band edge in the run that relaxed the cell, so that side's mass is uncertain. Any open shell's filling is the one in which the run settled, and wasn't compared with others. No Boltzmann mobility is given. Moments that heat has disordered would scatter the carriers and change their bands, which this calculation leaves out. Whether the crystal can be doped is a question for its defects.

## Thermoelectric transport in AlAsXeO5 (S17)

The bands are VASP's, in r²SCAN, with a Hubbard U where the polymorph has one.

The values are those of state S17, which stands for the polymorph. The bands, and any rates of scattering, are those of the calculation of the carriers.

### From the bands alone

The Seebeck coefficient S is the mean entropy that a carrier takes with it, over its charge. It depends on how the time between collisions changes with energy, and not on its size, so with few carriers, all of one kind, the bands nearly settle it. Rigid bands are filled to each doping. Two simple models show how much it hangs on the scattering: one time for all carriers, and a rate in proportion to the density of states, as sound waves give. σ/τ is the conductivity for each second of that one time. A mean S is tr(σS)/tr σ, in which each direction counts by its conductivity, so off-diagonal terms can put it outside the three entries shown. The second model's rate can turn the sign of S, which is that model's doing and no prediction. Where heat excites about as many carriers as the doping gives, electrons and holes cancel in S, which then hangs on the gap and on the ratio of their times.

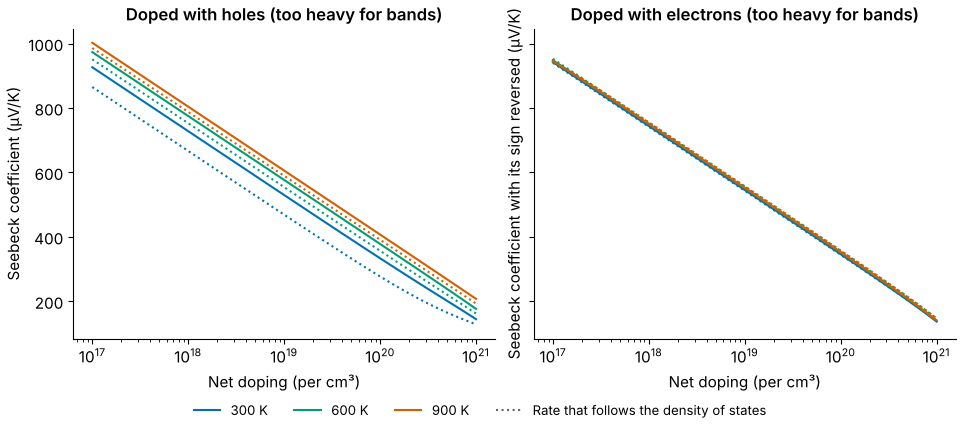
The Seebeck coefficient of AlAsXeO5 (S17) from its bands alone, for grains side by side. Solid lines give every carrier the same time between collisions, and dotted ones a rate of scattering in proportion to the density of states. Where the carriers are too heavy for bands, the values are only formal.

With holes, which are too heavy for band transport, so that these are formal values, BoltzTraP2's sums give the following, with S in μV/K:

| T (K) | Net doping per cm³ | Fermi level into the band (eV) | S xx | S yy | S zz | Mean S | Mean S in the second model | σ/τ (S/(m s)) |
| --- | --- | --- | --- | --- | --- | --- | --- | --- |
| 300 | 10¹⁷ | −0.226 | +954 | +911 | +878 | +927 | +865 | 1.36×10¹⁴ |
| 300 | 3×10¹⁷ | −0.198 | +859 | +817 | +783 | +832 | +770 | 4.08×10¹⁴ |
| 300 | 10¹⁸ | −0.166 | +756 | +713 | +680 | +728 | +667 | 1.36×10¹⁵ |
| 300 | 3×10¹⁸ | −0.138 | +661 | +618 | +585 | +634 | +572 | 4.08×10¹⁵ |
| 300 | 10¹⁹ | −0.107 | +557 | +515 | +482 | +530 | +469 | 1.36×10¹⁶ |
| 300 | 3×10¹⁹ | −0.078 | +463 | +421 | +388 | +436 | +376 | 4.05×10¹⁶ |
| 300 | 10²⁰ | −0.046 | +360 | +319 | +288 | +334 | +277 | 1.32×10¹⁷ |
| 300 | 3×10²⁰ | −0.015 | +266 | +229 | +201 | +243 | +197 | 3.77×10¹⁷ |
| 300 | 10²¹ | +0.025 | +162 | +133 | +114 | +145 | +128 | 1.12×10¹⁸ |
| 600 | 10¹⁷ | −0.500 | +985 | +966 | +977 | +974 | +951 | 9.56×10¹³ |
| 600 | 3×10¹⁷ | −0.443 | +891 | +871 | +882 | +879 | +857 | 2.87×10¹⁴ |
| 600 | 10¹⁸ | −0.381 | +787 | +767 | +778 | +775 | +753 | 9.56×10¹⁴ |
| 600 | 3×10¹⁸ | −0.324 | +692 | +672 | +684 | +681 | +658 | 2.87×10¹⁵ |
| 600 | 10¹⁹ | −0.262 | +588 | +569 | +580 | +577 | +555 | 9.55×10¹⁵ |
| 600 | 3×10¹⁹ | −0.204 | +493 | +474 | +486 | +482 | +460 | 2.86×10¹⁶ |
| 600 | 10²⁰ | −0.141 | +389 | +370 | +383 | +378 | +357 | 9.46×10¹⁶ |
| 600 | 3×10²⁰ | −0.082 | +293 | +275 | +291 | +283 | +264 | 2.78×10¹⁷ |
| 600 | 10²¹ | −0.010 | +185 | +170 | +196 | +177 | +162 | 8.63×10¹⁷ |
| 900 | 10¹⁷ | −0.787 | +1007 | +999 | +1032 | +1003 | +986 | 7.38×10¹³ |
| 900 | 3×10¹⁷ | −0.702 | +912 | +905 | +937 | +908 | +892 | 2.21×10¹⁴ |
| 900 | 10¹⁸ | −0.608 | +809 | +801 | +833 | +804 | +788 | 7.38×10¹⁴ |
| 900 | 3×10¹⁸ | −0.523 | +714 | +706 | +739 | +710 | +693 | 2.21×10¹⁵ |
| 900 | 10¹⁹ | −0.430 | +610 | +603 | +635 | +606 | +590 | 7.37×10¹⁵ |
| 900 | 3×10¹⁹ | −0.344 | +515 | +508 | +540 | +511 | +495 | 2.21×10¹⁶ |
| 900 | 10²⁰ | −0.250 | +411 | +404 | +437 | +407 | +391 | 7.32×10¹⁶ |
| 900 | 3×10²⁰ | −0.162 | +316 | +310 | +344 | +312 | +297 | 2.16×10¹⁷ |
| 900 | 10²¹ | −0.059 | +210 | +206 | +245 | +208 | +193 | 6.76×10¹⁷ |

With four different tenths of the k-points left out of the fit, the mean S at 300 K and 10¹⁹ holes per cm³ is +530.8, +529.7, +532.2 and +532.1.

With electrons, which are too heavy for band transport, so that these are formal values, BoltzTraP2's sums give the following, with S in μV/K:

| T (K) | Net doping per cm³ | Fermi level into the band (eV) | S xx | S yy | S zz | Mean S | Mean S in the second model | σ/τ (S/(m s)) |
| --- | --- | --- | --- | --- | --- | --- | --- | --- |
| 300 | 10¹⁷ | −0.259 | −943 | −906 | −938 | −943 | −940 | 1.99×10¹³ |
| 300 | 3×10¹⁷ | −0.231 | −848 | −811 | −843 | −848 | −846 | 5.97×10¹³ |
| 300 | 10¹⁸ | −0.200 | −744 | −707 | −739 | −744 | −742 | 1.99×10¹⁴ |
| 300 | 3×10¹⁸ | −0.171 | −650 | −612 | −645 | −649 | −647 | 5.97×10¹⁴ |
| 300 | 10¹⁹ | −0.140 | −546 | −509 | −541 | −546 | −543 | 1.99×10¹⁵ |
| 300 | 3×10¹⁹ | −0.111 | −451 | −414 | −446 | −451 | −449 | 5.94×10¹⁵ |
| 300 | 10²⁰ | −0.080 | −346 | −309 | −341 | −346 | −344 | 1.95×10¹⁶ |
| 300 | 3×10²⁰ | −0.050 | −250 | −212 | −244 | −249 | −249 | 5.63×10¹⁶ |
| 300 | 10²¹ | −0.015 | −137 | −99 | −130 | −137 | −140 | 1.63×10¹⁷ |
| 600 | 10¹⁷ | −0.542 | −949 | −928 | −944 | −949 | −953 | 1.03×10¹³ |
| 600 | 3×10¹⁷ | −0.485 | −854 | −834 | −849 | −854 | −858 | 3.08×10¹³ |
| 600 | 10¹⁸ | −0.423 | −750 | −730 | −746 | −750 | −754 | 1.03×10¹⁴ |
| 600 | 3×10¹⁸ | −0.366 | −655 | −635 | −651 | −655 | −660 | 3.07×10¹⁴ |
| 600 | 10¹⁹ | −0.304 | −552 | −532 | −547 | −552 | −556 | 1.02×10¹⁵ |
| 600 | 3×10¹⁹ | −0.247 | −457 | −437 | −452 | −457 | −461 | 3.06×10¹⁵ |
| 600 | 10²⁰ | −0.184 | −352 | −332 | −347 | −352 | −356 | 1.01×10¹⁶ |
| 600 | 3×10²⁰ | −0.125 | −255 | −234 | −250 | −254 | −259 | 2.92×10¹⁶ |
| 600 | 10²¹ | −0.056 | −140 | −120 | −135 | −140 | −146 | 8.56×10¹⁶ |
| 900 | 10¹⁷ | −0.826 | −948 | −460 | −924 | −945 | −943 | 6.93×10¹² |
| 900 | 3×10¹⁷ | −0.741 | −854 | −778 | −849 | −854 | −859 | 2.08×10¹³ |
| 900 | 10¹⁸ | −0.647 | −751 | −731 | −747 | −751 | −756 | 6.92×10¹³ |
| 900 | 3×10¹⁸ | −0.562 | −656 | −642 | −653 | −656 | −661 | 2.07×10¹⁴ |
| 900 | 10¹⁹ | −0.469 | −552 | −539 | −549 | −552 | −557 | 6.91×10¹⁴ |
| 900 | 3×10¹⁹ | −0.383 | −457 | −444 | −454 | −457 | −463 | 2.06×10¹⁵ |
| 900 | 10²⁰ | −0.289 | −353 | −339 | −349 | −352 | −358 | 6.80×10¹⁵ |
| 900 | 3×10²⁰ | −0.201 | −255 | −241 | −251 | −255 | −261 | 1.97×10¹⁶ |
| 900 | 10²¹ | −0.097 | −140 | −127 | −137 | −140 | −147 | 5.79×10¹⁶ |

With four different tenths of the k-points left out of the fit, the mean S at 300 K and 10¹⁹ electrons per cm³ is −545.6, −545.5, −545.5 and −545.7.

### Limits

The error bar on a Seebeck coefficient from the bands alone is its largest change when a tenth of the k-points is left out of the fit. That covers the sampling alone, and not the functional or the model. Two of the holes' bands meet within 0.1 eV of the edge. The series rounds such a crossing, which can move the mass by more than its error bar. Spin–orbit coupling is left out of S17, though heavy elements make up much of a band edge in the run that relaxed the cell, so that side's mass is uncertain. No Hubbard term is added. The moments were started opposed, as in the lowest of the calculated orders that fit this cell, and the cell ended with 0.0 μB. That state is kept at every temperature. Any open shell's filling is the one in which the run settled, and wasn't compared with others. No power factor is given. Moments that heat has disordered would scatter the carriers and change their bands, which this calculation leaves out. The holes are so heavy that they may hop, and the Seebeck coefficient of a band then doesn't apply. The electrons are so heavy that they may hop, and the Seebeck coefficient of a band then doesn't apply. The bands are taken as rigid, and as they are at 0 K. Whether the crystal can be doped so far, or survives these temperatures, isn't decided here.
